# Simulated properties of Mn3Sn2SO9, polymorph S21

The nominal charges in Mn3Sn2SO9 are Mn +4, Sn +4, S -2 and O -2. A structure search gave the polymorphs and their orderings their names. “The learned potential” is the interatomic potential of that search. Our DFT code, like VASP, is a plane-wave DFT code. r²SCAN+EpsX is a hybrid whose share of exact exchange is set by the crystal's calculated ε∞. These logs supplement a report on the compound, whose other calculations supply the inputs that aren't derived here.

S21, an ordered state, as relaxed in r²SCAN+rVV10 with no U, in fractional coordinates:
P1; a 5.504, b 6.111, c 11.386, α 90.0, β 89.2, γ 90.0
Mn 0.080 0.844 0.254
Mn 0.062 0.339 0.730
Mn 0.562 0.661 0.750
Mn 0.584 0.160 0.258
Mn 0.588 0.175 0.883
Mn 0.082 0.814 0.891
Sn 0.602 0.643 0.410
Sn 0.092 0.856 0.606
Sn 0.591 0.141 0.604
Sn 0.102 0.357 0.407
S 0.494 0.821 0.056
S 0.068 0.337 0.997
O 0.493 0.837 0.916
O 0.973 0.145 0.915
O 0.316 0.385 0.942
O 0.907 0.524 0.955
O 0.941 0.141 0.530
O 0.425 0.381 0.510
O 0.191 0.647 0.737
O 0.787 0.403 0.320
O 0.690 0.356 0.734
O 0.287 0.602 0.322
O 0.437 0.863 0.527
O 0.927 0.615 0.513
O 0.784 0.913 0.711
O 0.237 0.123 0.305
O 0.741 0.880 0.310
O 0.288 0.085 0.710
O 0.584 0.054 0.080
O 0.217 0.826 0.077
Mn has 3 to 6 S/O at 1.98–2.96 Å (uncounted ones from 2.46); Sn has 6 O at 1.98–2.20 Å; S–O contacts of 1.53–1.60 Å.
By those neighbours, the Mn polyhedra share corners and edges with one another and form sheets; the Sn polyhedra share corners and edges with one another and form sheets. All the bonds between cations and anions together form isolated groups and a three-dimensional network.

A calculation below may use another cell or other axes, or relax the structure again.

## Magnetism of Mn3Sn2SO9, polymorph S21

These runs look for the magnetic ground state. They fix a Hubbard U, try several fillings of the open shells, and go on to compare spin orders where there are any to compare.

Starting structure, polymorph S21, as r²SCAN+rVV10 relaxed it
atoms  volume (Å³ an atom)
30     12.763

Our DFT code, linear response in r²SCAN+U, polymorph S21, in a first state, with U in = Mn 4.0 eV, cell repeated 2×1×1
Crystal: 60 atoms, lattice volume = 765.779 Å³
Mn (atom 20 and its equivalents): n₀ = 5.1980, χ₀ = -0.0494 eV⁻¹, χ = -0.0420 eV⁻¹, U = 3.584 eV
Mn (atom 21 and its equivalents): n₀ = 5.1926, χ₀ = -0.0454 eV⁻¹, χ = -0.0397 eV⁻¹, U = 3.148 eV
Mn (atom 22 and its equivalents): n₀ = 5.1905, χ₀ = -0.0455 eV⁻¹, χ = -0.0396 eV⁻¹, U = 3.292 eV
Mn (atom 23 and its equivalents): n₀ = 5.2009, χ₀ = -0.0497 eV⁻¹, χ = -0.0422 eV⁻¹, U = 3.584 eV
Mn (atom 24 and its equivalents): n₀ = 5.1797, χ₀ = -0.0404 eV⁻¹, χ = -0.0360 eV⁻¹, U = 3.022 eV
Mn (atom 25 and its equivalents): n₀ = 5.1712, χ₀ = -0.0397 eV⁻¹, χ = -0.0356 eV⁻¹, U = 2.951 eV

Our DFT code, linear response in r²SCAN+U, polymorph S21, in the lowest state of the search below, with U in = Mn 3.26 eV, cell repeated 2×1×1
Crystal: 60 atoms, lattice volume = 765.779 Å³
Mn (atom 20 and its equivalents): n₀ = 5.2090, χ₀ = -0.0543 eV⁻¹, χ = -0.0452 eV⁻¹, U = 3.697 eV
Mn (atom 21 and its equivalents): n₀ = 5.2036, χ₀ = -0.0496 eV⁻¹, χ = -0.0428 eV⁻¹, U = 3.242 eV
Mn (atom 22 and its equivalents): n₀ = 5.2011, χ₀ = -0.0498 eV⁻¹, χ = -0.0426 eV⁻¹, U = 3.390 eV
Mn (atom 23 and its equivalents): n₀ = 5.2119, χ₀ = -0.0546 eV⁻¹, χ = -0.0454 eV⁻¹, U = 3.691 eV
Mn (atom 24 and its equivalents): n₀ = 5.1899, χ₀ = -0.0441 eV⁻¹, χ = -0.0388 eV⁻¹, U = 3.137 eV
Mn (atom 25 and its equivalents): n₀ = 5.1814, χ₀ = -0.0436 eV⁻¹, χ = -0.0384 eV⁻¹, U = 3.067 eV

U by element, polymorph S21. The U used comes from the state before the last search, as the mean over that element's sites, and the last column is how far it moves when recalculated in that search's lowest state
element  U used (eV)  from             change (eV)
Mn       3.26         linear response  0.11

Occupation-matrix control in r²SCAN+U, polymorph S21, Mn with 3 electrons: 12 of 12 starts converged, and the lowest 10 end within 1 meV an ion of each other
above lowest (eV an ion)  gap (eV)  moments (μB)
0.0000                    1.13      Mn |m| 4.02 to 4.23

Our DFT code, U-ramping in r²SCAN+U, polymorph S21 (some columns)
ramp step   1: up U = 0.0000 eV  F+E_penalty+E_count = -59628.92046778 eV  (n_scf = 27, accepted)
ramp step   2: up U = 0.2500 eV  F+E_penalty+E_count = -59628.67384598 eV  (n_scf = 11, accepted)
ramp step   3: up U = 0.5000 eV  F+E_penalty+E_count = -59628.43246510 eV  (n_scf = 11, accepted)
ramp step   4: up U = 1.0000 eV  F+E_penalty+E_count = -59627.96467075 eV  (n_scf = 12, accepted)
ramp step   5: up U = 1.5000 eV  F+E_penalty+E_count = -59627.51577347 eV  (n_scf = 12, accepted)
ramp step   6: up U = 2.2500 eV  F+E_penalty+E_count = -59626.87547466 eV  (n_scf = 12, accepted)
ramp step   7: up U = 3.0000 eV  F+E_penalty+E_count = -59626.27198876 eV  (n_scf = 12, accepted)
ramp step   8: up U = 3.2600 eV  F+E_penalty+E_count = -59626.07084616 eV  (n_scf = 11, accepted)

The routes to the ground state at that U, polymorph S21. Each is named for its start, which the run is free to leave. The fillings tried have the nominal charge's count of electrons, or one within an electron of it. Where none of them beat the state that the search began with, an element's lowest filling is that state's
route                          E (eV)        gap (eV)  moments (μB)
lowest of all                  -59626.22986  1.683     Mn -4.00,-4.06,+4.05,+4.02,-4.18,+4.22
each element's lowest filling  -59626.07084  1.13      Mn +4.02,+4.07,+4.07,+4.03,+4.19,+4.23
Our code's search              -59626.22986  1.683     Mn -4.00,-4.06,+4.05,+4.02,-4.18,+4.22
U-ramping                      -59626.07085  1.129     Mn +4.02,+4.07,+4.07,+4.03,+4.19,+4.23

The state that goes on, after relaxation of the cell and atoms in r²SCAN+U+D4, polymorph S21
state      atoms  volume (Å³ an atom)  space group  E (eV)        gap (eV)  moments (μB)
filling 1  30     12.976               P1           -59629.14488  1.248     Mn +4.06,+4.11,+4.10,+4.07,+4.22,+4.25

The primitive cell to which the supercells and wavevectors below refer, and its spins, polymorph S21
a =   5.5336  -0.0037  -0.0166  (Å; length 5.534)
b =   0.0054   6.1382  -0.0165  (Å; length 6.138)
c =   0.2258   0.0598  11.4595  (Å; length 11.462)
element  fractional position   moment (μB)
Mn       0.9164 0.8410 0.7434  +4.06
Mn       0.9402 0.3391 0.2732  +4.11
Mn       0.4415 0.6630 0.2540  +4.10
Mn       0.4151 0.1579 0.7399  +4.07
Mn       0.4125 0.1791 0.1168  +4.22
Mn       0.9195 0.8124 0.1084  +4.25

Collinear spin orders in r²SCAN+U, polymorph S21: the lowest 14 of 47, each against parallel spins in its own supercell (rows of the matrix on the primitive cell)
supercell    spins         above parallel (meV a primitive cell)  gap (eV)
100/010/002  ududdududuud  -138.972                               1.76
100/010/001  uuddud        -138.881                               1.75
100/010/001  ududdu        -135.645                               1.75
100/010/002  uudduddduudu  -135.557                               1.75
100/010/001  ududud        -133.301                               1.75
100/010/001  ududdd        -132.515                               1.73
100/011/002  uduudududdud  -131.596                               1.93
100/011/002  uuddudududdu  -131.141                               1.75
100/010/001  uudduu        -130.740                               1.75
100/020/001  uduudududdud  -130.546                               1.92
100/011/002  uuduuddduddu  -130.445                               1.92
100/010/001  uudddu        -129.435                               1.75
100/011/002  uduuuududddd  -124.659                               1.93
100/011/002  uududddduduu  -121.412                               1.92

The order that is called the lowest from here on, polymorph S21
ududdududuud in 100/010/002

Our DFT code, HSE06, polymorph S21, the lowest order, run in supercell 100/010/002
Crystal: 60 atoms, lattice volume = 778.535 Å³
Magnetization: 0.0000 μB (266.0000 up, 266.0000 down)
Absolute magnetization: 58.4795 μB (∫|ρ↑−ρ↓|, with the PAW one-centre terms)
E sigma→0 (E₀):  -119041.261351 eV

Our DFT code, HSE06, polymorph S21, a rival (uuddud in 100/010/001), run in supercell 100/010/002
Crystal: 60 atoms, lattice volume = 778.535 Å³
Magnetization: 0.0000 μB (266.0000 up, 266.0000 down)
Absolute magnetization: 58.4809 μB (∫|ρ↑−ρ↓|, with the PAW one-centre terms)
E sigma→0 (E₀):  -119041.261193 eV

That rival above the lowest order, polymorph S21. It is the closest among the orders that fit one supercell with the lowest, kept their moments before the hybrid and differ from it in the fitted pairs' alignments. The hybrid's difference is rounded to a hundredth of a meV
functional  meV a primitive cell
r²SCAN+U    0.092
HSE06       0.080

The lowest order after its own relaxation in r²SCAN+U+D4, polymorph S21. A supercell has its own k-mesh, so this energy doesn't compare with the primitive cell's
state         atoms  volume (Å³ an atom)  space group  E (eV)       gap (eV)  moments (μB)
lowest order  60     12.953               P1           -119258.584  1.762     Mn |m| 4.03 to 4.24



Our DFT code, the lowest of the runs with spin–orbit coupling, polymorph S21. Fully relativistic potentials give this energy a zero of its own
Magnetization: |M| = 0.0000 μB,  M = (+0.0000, +0.0000, +0.0000) μB
E sigma→0 (E₀):  -119155.172642 eV
--- Hubbard shell moments (per corrected site; Tr N in electrons; μ in μ_B) ---
  shell 0 (Mn): Tr N=5.2113  μ_S=(+0.5016, +0.3388, +4.6664)  μ_L=(-0.0000, +0.0002, +0.0006)  μ=(+0.5016, +0.3390, +4.6670)
  shell 1 (Mn): Tr N=5.2053  μ_S=(-0.5036, -0.3401, -4.6847)  μ_L=(-0.0001, -0.0001, -0.0010)  μ=(-0.5037, -0.3402, -4.6857)
  shell 2 (Mn): Tr N=5.2030  μ_S=(+0.5031, +0.3398, +4.6801)  μ_L=(+0.0001, +0.0001, +0.0009)  μ=(+0.5032, +0.3398, +4.6811)
  shell 3 (Mn): Tr N=5.2143  μ_S=(-0.5013, -0.3387, -4.6640)  μ_L=(+0.0000, +0.0001, -0.0006)  μ=(-0.5013, -0.3386, -4.6646)
  shell 4 (Mn): Tr N=5.1876  μ_S=(-0.5073, -0.3426, -4.7193)  μ_L=(-0.0001, +0.0002, -0.0006)  μ=(-0.5074, -0.3425, -4.7198)
  (the other shells' lines are left out)

Our DFT code, high-frequency dielectric tensor by linear response in HSE06, polymorph S21, and the hybrid's share of exact exchange
  3.580   -0.027   -0.009
 -0.027    3.565   -0.030
 -0.009   -0.030    3.311
3 / trace = 3 / 10.456 = 0.287
Our DFT code warned that the k-mesh looks too coarse for this response.

On the structure relaxed in r2SCAN+EpsX+D4, polymorph S21 (60 atoms, P1, 12.547 Å³ an atom). The gaps are between the points of a coarse k-mesh, and so are upper limits
method and order                E (eV)         gap (eV)  net moment (μB)  moments (μB)
r2SCAN+EpsX+D4, lowest order    -119236.37035  3.955     0.0              Mn |m| 4.03 to 4.25
r2SCAN+EpsX+D4, parallel spins  -119235.97403  3.386     60.0             O |m| 0.01 to 0.10 Mn |m| 4.05 to 4.25
HSE06+D4, lowest order          -119054.84252  2.404     0.0              Mn |m| 3.97 to 4.20

The lowest order's own cell after that relaxation, and its moments over 0.3 μB, polymorph S21
a =   5.4610  -0.0053  -0.0186  (Å; length 5.461)
b =   0.0035   6.0710  -0.0265  (Å; length 6.071)
c =   0.4367   0.0800  22.7057  (Å; length 22.710)
element  fractional position   moment (μB)
Mn       0.9159 0.8473 0.3720  +4.03
Mn       0.9378 0.3432 0.1358  -4.09
Mn       0.4386 0.6586 0.1255  +4.07
Mn       0.4134 0.1559 0.3702  -4.05
Mn       0.4128 0.1777 0.0589  -4.22
Mn       0.9192 0.8131 0.0550  +4.25
Mn       0.9159 0.8473 0.8720  -4.03
Mn       0.9378 0.3432 0.6358  +4.09
Mn       0.4386 0.6586 0.6255  -4.07
Mn       0.4134 0.1559 0.8702  +4.05
Mn       0.4128 0.1777 0.5589  +4.22
Mn       0.9192 0.8131 0.5550  -4.25

### Limits

An order is the lowest only among the collinear ones that were tried, and on the one state of the open shells that they started from. Any temperature is for classical spins with fitted couplings. For an open f shell that isn't half filled, those leave out the shell's large anisotropy, and the temperature is no prediction.

## Charges and bonding of Mn3Sn2SO9 in polymorph S21

It is one ordered structure, in space group P1.

Bader's analysis divides space at the surfaces across which the electron density has no gradient, so that each nucleus has a basin. The basins were found in the density of all electrons, rebuilt from the projector-augmented waves, with the weights of Yu and Trinkle in critic2. The smooth valence density was then added up in them, since a grid can't resolve the cusps at the nuclei.

The cell has 30 atoms, and these vectors in Å, which fix the axes x, y and z and all fractional coordinates: a₁ = (5.5040, -0.0059, -0.0247); a₂ = (0.0029, 6.1105, -0.0265); a₃ = (0.2077, 0.0405, 11.3836). The density is that of r²SCAN+rVV10 in VASP at 600 eV, on a 3×3×2 mesh of k-points, and is tabulated on a grid of 96×108×192 points. A Hubbard U − J of 1.7 eV on the d shell of Mn is added, as calculated in VASP for this composition, chosen within the range tried to match HSE06's moment, and the structure is kept as it was relaxed, without a U and with the relaxation's own spins. The spins are in the lowest collinear order that was found for a cell of 30 atoms, with opposed sublattices.

```
       N       E                     dE             d eps       ncg     rms          rms(c)
DAV:   1     0.900660420208E+04    0.90066E+04   -0.85420E+04 11592   0.948E+03
DAV:   2     0.385313181588E+04   -0.51535E+04   -0.45608E+04  9272   0.270E+03
DAV:   3     0.887100073234E+03   -0.29660E+04   -0.28345E+04 10720   0.119E+03
DAV:   4    -0.561718609729E+02   -0.94327E+03   -0.87992E+03 12096   0.787E+02
DAV:   5    -0.351219776991E+03   -0.29505E+03   -0.27511E+03 12448   0.609E+02
DAV:   6    -0.443253794170E+03   -0.92034E+02   -0.88147E+02 12800   0.386E+02    0.560E+01
DAV:   7    -0.358753463689E+03    0.84500E+02   -0.30708E+02 12696   0.256E+02    0.361E+01
DAV:   8    -0.358705371744E+03    0.48092E-01   -0.10091E+02 12800   0.147E+02    0.252E+01
DAV:   9    -0.360265632868E+03   -0.15603E+01   -0.63660E+01 12800   0.132E+02    0.144E+01
DAV:  10    -0.361910897967E+03   -0.16453E+01   -0.23101E+01 12720   0.860E+01    0.124E+01
DAV:  11    -0.362786679528E+03   -0.87578E+00   -0.67536E+00 12528   0.338E+01    0.493E+00
DAV:  12    -0.362918039900E+03   -0.13136E+00   -0.26456E+00 12480   0.278E+01    0.467E+00
DAV:  13    -0.363002829808E+03   -0.84790E-01   -0.96370E-01 12776   0.125E+01    0.384E+00
DAV:  14    -0.362986245118E+03    0.16585E-01   -0.32543E-01 12776   0.825E+00    0.244E+00
DAV:  15    -0.362992972297E+03   -0.67272E-02   -0.22088E-01 12464   0.665E+00    0.106E+00
DAV:  16    -0.362998915980E+03   -0.59437E-02   -0.71512E-02 12008   0.320E+00    0.877E-01
DAV:  17    -0.362998832645E+03    0.83335E-04   -0.26047E-02 12688   0.159E+00    0.549E-01
DAV:  18    -0.362999829912E+03   -0.99727E-03   -0.16468E-02 12800   0.130E+00    0.361E-01
DAV:  19    -0.363000103463E+03   -0.27355E-03   -0.55492E-03 12152   0.956E-01    0.120E-01
DAV:  20    -0.363000266432E+03   -0.16297E-03   -0.26649E-03 11784   0.471E-01    0.132E-01
DAV:  21    -0.363000330922E+03   -0.64490E-04   -0.11907E-03 10328   0.320E-01    0.355E-02
DAV:  22    -0.363000377698E+03   -0.46776E-04   -0.51122E-04  7680   0.234E-01    0.427E-02
DAV:  23    -0.363000392355E+03   -0.14657E-04   -0.24348E-04  6752   0.133E-01    0.152E-02
DAV:  24    -0.363000397604E+03   -0.52488E-05   -0.12148E-04  6336   0.100E-01    0.950E-03
DAV:  25    -0.363000403044E+03   -0.54402E-05   -0.60177E-05  5864   0.702E-02
   1 F= -.36300040E+03 E0= -.36300040E+03  d E =-.648845E-66  mag=     0.0000
```

This is critic2's table, with the atoms in order of atomic number. Volumes are in bohr³, each of 0.14818 Å³. The last column has the valence electrons in each basin, and the columns cp, ncp and mult, which label the sites, aren't used. Nor are Pop and Lap, the sums of the whole density and its Laplacian, which the cusps spoil.

```
* Integrated atomic properties
# Integrable properties 1 to 4
# Id   cp   ncp   Name  Z   mult     Volume            Pop             Lap          electrons
  1    1    1      O    8   --   8.04932179E+01  9.33080926E+00 -1.11509065E+00  7.34446901E+00
  2    2    2      O    8   --   8.08745606E+01  9.31978881E+00 -5.37718710E-01  7.34858841E+00
  3    3    3      O    8   --   9.52744830E+01  9.35103833E+00  1.29004311E-04  7.36275603E+00
  4    4    4      O    8   --   1.00224285E+02  9.35065836E+00 -2.06098717E-02  7.35368571E+00
  5    5    5      O    8   --   8.87725850E+01  9.31183290E+00 -9.12485627E-02  7.30900412E+00
  6    6    6      O    8   --   9.24472082E+01  9.38310625E+00 -1.08700850E-01  7.31411430E+00
  7    7    7      O    8   --   8.29803503E+01  9.35554976E+00 -3.03658619E-01  7.37521875E+00
  8    8    8      O    8   --   1.05843413E+02  9.28957899E+00  4.02250972E-02  7.32212746E+00
  9    9    9      O    8   --   8.37674292E+01  9.37276303E+00 -2.72752394E-01  7.37831653E+00
  10   10   10     O    8   --   1.01538657E+02  9.31858562E+00  8.48787783E-02  7.32269235E+00
  11   11   11     O    8   --   9.00822940E+01  9.34252019E+00  1.84400590E-03  7.30497800E+00
  12   12   12     O    8   --   9.25184994E+01  9.29444565E+00 -7.57043222E-02  7.31158052E+00
  13   13   13     O    8   --   8.31753759E+01  9.32974669E+00  3.11627669E-02  7.35828424E+00
  14   14   14     O    8   --   1.04694989E+02  9.32227434E+00 -1.19850093E-01  7.34353046E+00
  15   15   15     O    8   --   1.00008754E+02  9.35161397E+00  9.01377517E-02  7.34537170E+00
  16   16   16     O    8   --   8.22189441E+01  9.34335616E+00  1.81725712E-02  7.35497159E+00
  17   17   17     O    8   --   9.95238563E+01  9.35301782E+00  8.43767498E-02  7.35516420E+00
  18   18   18     O    8   --   9.67278871E+01  9.38435594E+00 -3.11754639E-02  7.35010491E+00
  19   19   19     S    16  --   8.94989425E+01  1.33240030E+01 -7.99362090E-02  3.56260169E+00
  20   20   20     S    16  --   9.33308982E+01  1.31588976E+01 -5.24697729E-02  3.53644277E+00
  21   21   21     Mn   25  --   8.60887968E+01  2.33417660E+01  6.34326780E-02  1.34942355E+01
  22   22   22     Mn   25  --   7.22068292E+01  2.33581097E+01  4.24948903E-01  1.35001832E+01
  23   23   23     Mn   25  --   7.51262999E+01  2.37970308E+01  2.52423527E-01  1.34891700E+01
  24   24   24     Mn   25  --   8.75230310E+01  2.28413828E+01  2.69725614E-01  1.34980560E+01
  25   25   25     Mn   25  --   6.85743318E+01  2.26201505E+01  5.37917075E-02  1.34359176E+01
  26   26   26     Mn   25  --   7.17022058E+01  2.64948403E+01  1.41586286E+00  1.34370021E+01
  27   27   27     Sn   50  --   6.93066627E+01  4.57870147E+01 -1.67496745E-02  1.14605763E+01
  28   28   28     Sn   50  --   7.01011181E+01  4.58376838E+01  8.87898390E-03  1.14830731E+01
  29   29   29     Sn   50  --   6.97455807E+01  4.71790211E+01 -2.97415854E-02  1.14827959E+01
  30   30   30     Sn   50  --   6.94959560E+01  4.61843025E+01  1.54157785E-02  1.14649863E+01
------------------------------------------------------------------------------------------------
  Sum                            2.58386744E+03  5.22029245E+02 -3.54401768E-11  2.65999999E+02
```

critic2 took 7.4 s, reading the grids included, with 16 threads (AMD EPYC).

The basins hold 266.000 of the cell's 266 valence electrons, and fill 382.89 of its 382.89 Å³. An atom's charge is the valence count that the calculation gives it, less the electrons N in its basin. Its radius is that of a sphere of the basin's volume.

The moments are sums of VASP's spin density in soft-edged spheres round the atoms, as large as can be without overlapping (radii Mn 0.90 Å). They miss the spin between the spheres, so they can lie below VASP's projected moments.

| Site | Atoms | Fractional position | Valence | N | Charge (e) | Volume (Å³) | Radius (Å) | Moment in a sphere (μB) |
| --- | --- | --- | --- | --- | --- | --- | --- | --- |
| Mn1 | 1 | 0.920 0.844 0.746 | 15 | 13.494 | +1.506 | 12.76 | 1.45 | +3.98 |
| Mn2 | 1 | 0.938 0.339 0.270 | 15 | 13.500 | +1.500 | 10.70 | 1.37 | +4.02 |
| Mn3 | 1 | 0.438 0.661 0.250 | 15 | 13.489 | +1.511 | 11.13 | 1.39 | -4.01 |
| Mn4 | 1 | 0.416 0.160 0.742 | 15 | 13.498 | +1.502 | 12.97 | 1.46 | -3.98 |
| Mn5 | 1 | 0.412 0.175 0.117 | 15 | 13.436 | +1.564 | 10.16 | 1.34 | +4.07 |
| Mn6 | 1 | 0.918 0.814 0.109 | 15 | 13.437 | +1.563 | 10.63 | 1.36 | -4.07 |
| Sn1 | 1 | 0.398 0.643 0.590 | 14 | 11.461 | +2.539 | 10.27 | 1.35 | 0.00 |
| Sn2 | 1 | 0.908 0.857 0.394 | 14 | 11.483 | +2.517 | 10.39 | 1.35 | 0.00 |
| Sn3 | 1 | 0.409 0.141 0.396 | 14 | 11.483 | +2.517 | 10.34 | 1.35 | 0.00 |
| Sn4 | 1 | 0.898 0.357 0.593 | 14 | 11.465 | +2.535 | 10.30 | 1.35 | 0.00 |
| S1 | 1 | 0.506 0.821 0.944 | 6 | 3.563 | +2.437 | 13.26 | 1.47 | 0.00 |
| S2 | 1 | 0.932 0.337 0.003 | 6 | 3.536 | +2.464 | 13.83 | 1.49 | 0.00 |
| O1 | 1 | 0.507 0.837 0.084 | 6 | 7.345 | -1.345 | 11.93 | 1.42 | -0.02 |
| O2 | 1 | 0.027 0.145 0.085 | 6 | 7.349 | -1.349 | 11.98 | 1.42 | +0.02 |
| O3 | 1 | 0.684 0.385 0.058 | 6 | 7.363 | -1.363 | 14.12 | 1.50 | +0.02 |
| O4 | 1 | 0.093 0.524 0.045 | 6 | 7.354 | -1.354 | 14.85 | 1.52 | -0.01 |
| O5 | 1 | 0.059 0.141 0.470 | 6 | 7.309 | -1.309 | 13.15 | 1.46 | +0.01 |
| O6 | 1 | 0.575 0.381 0.490 | 6 | 7.314 | -1.314 | 13.70 | 1.48 | +0.01 |
| O7 | 1 | 0.809 0.647 0.263 | 6 | 7.375 | -1.375 | 12.30 | 1.43 | -0.02 |
| O8 | 1 | 0.213 0.403 0.680 | 6 | 7.322 | -1.322 | 15.68 | 1.55 | -0.02 |
| O9 | 1 | 0.310 0.356 0.266 | 6 | 7.378 | -1.378 | 12.41 | 1.44 | +0.02 |
| O10 | 1 | 0.713 0.602 0.678 | 6 | 7.323 | -1.323 | 15.05 | 1.53 | +0.03 |
| O11 | 1 | 0.563 0.863 0.473 | 6 | 7.305 | -1.305 | 13.35 | 1.47 | -0.01 |
| O12 | 1 | 0.073 0.615 0.487 | 6 | 7.312 | -1.312 | 13.71 | 1.48 | 0.00 |
| O13 | 1 | 0.216 0.913 0.289 | 6 | 7.358 | -1.358 | 12.33 | 1.43 | -0.02 |
| O14 | 1 | 0.763 0.123 0.695 | 6 | 7.343 | -1.343 | 15.51 | 1.55 | +0.01 |
| O15 | 1 | 0.259 0.880 0.690 | 6 | 7.345 | -1.345 | 14.82 | 1.52 | -0.02 |
| O16 | 1 | 0.712 0.085 0.290 | 6 | 7.355 | -1.355 | 12.18 | 1.43 | +0.03 |
| O17 | 1 | 0.416 0.054 0.920 | 6 | 7.355 | -1.355 | 14.75 | 1.52 | -0.01 |
| O18 | 1 | 0.783 0.826 0.923 | 6 | 7.350 | -1.350 | 14.33 | 1.51 | 0.00 |

For an error bar the charges were found again in r²SCAN+U with lighter settings: 500 eV, a 2×2×1 mesh, a grid of 80×90×160 points and no rVV10.

```
* Integrated atomic properties
# Integrable properties 1 to 4
# Id   cp   ncp   Name  Z   mult     Volume            Pop             Lap          electrons
  1    1    1      O    8   --   8.05122095E+01  9.27777389E+00 -3.83742243E-01  7.33991135E+00
  2    2    2      O    8   --   8.09110438E+01  9.36528479E+00 -2.86672520E-01  7.34753493E+00
  3    3    3      O    8   --   9.53434961E+01  9.32618837E+00 -4.17578521E-02  7.35742087E+00
  4    4    4      O    8   --   1.00037793E+02  9.32483307E+00  1.23626367E-02  7.34800343E+00
  5    5    5      O    8   --   8.86942125E+01  9.31186801E+00 -8.35982763E-02  7.31018328E+00
  6    6    6      O    8   --   9.24973012E+01  9.32213219E+00 -3.22401911E-02  7.31638749E+00
  7    7    7      O    8   --   8.30108798E+01  9.40243692E+00  2.50225786E-01  7.37603152E+00
  8    8    8      O    8   --   1.05767848E+02  9.34541896E+00  6.40678449E-02  7.32247098E+00
  9    9    9      O    8   --   8.37864578E+01  9.36441343E+00  2.08366050E-01  7.37899669E+00
  10   10   10     O    8   --   1.01541908E+02  9.31539336E+00 -9.25293345E-02  7.32339316E+00
  11   11   11     O    8   --   9.00069600E+01  9.29489809E+00 -4.14647987E-02  7.30626122E+00
  12   12   12     O    8   --   9.25580778E+01  9.33683161E+00  2.57409384E-01  7.31365816E+00
  13   13   13     O    8   --   8.30813311E+01  9.36576585E+00 -4.88534686E-02  7.35814145E+00
  14   14   14     O    8   --   1.04628980E+02  9.45914203E+00 -2.85937611E-01  7.34393547E+00
  15   15   15     O    8   --   1.00072146E+02  9.33375458E+00  1.41918959E-01  7.34639411E+00
  16   16   16     O    8   --   8.21411778E+01  9.32970155E+00 -3.76380016E-02  7.35464873E+00
  17   17   17     O    8   --   9.95271154E+01  9.38666355E+00 -4.08566146E-01  7.35092168E+00
  18   18   18     O    8   --   9.68670910E+01  9.30315108E+00  8.25682988E-02  7.34749496E+00
  19   19   19     S    16  --   8.95843205E+01  1.35733676E+01  7.83296708E-01  3.57766018E+00
  20   20   20     S    16  --   9.35141857E+01  1.30143004E+01  1.60879941E-01  3.54740880E+00
  21   21   21     Mn   25  --   8.59437150E+01  2.26223989E+01 -3.18198772E-01  1.34932167E+01
  22   22   22     Mn   25  --   7.22223759E+01  2.30330099E+01 -4.86050230E-02  1.35000531E+01
  23   23   23     Mn   25  --   7.49965198E+01  2.33389769E+01 -1.75241349E-01  1.34877581E+01
  24   24   24     Mn   25  --   8.72904674E+01  2.25274562E+01  4.98399450E-02  1.34968931E+01
  25   25   25     Mn   25  --   6.85273475E+01  2.34739239E+01  1.11810336E-01  1.34335082E+01
  26   26   26     Mn   25  --   7.17184573E+01  2.21868384E+01  6.71799597E-02  1.34346172E+01
  27   27   27     Sn   50  --   6.94410272E+01  4.59415063E+01  4.03098051E-02  1.14598078E+01
  28   28   28     Sn   50  --   7.01800612E+01  4.70169600E+01  6.31702375E-02  1.14815712E+01
  29   29   29     Sn   50  --   6.98131820E+01  4.55680346E+01  7.51792504E-03  1.14813439E+01
  30   30   30     Sn   50  --   6.96497523E+01  4.94807043E+01 -1.58782304E-02  1.14643713E+01
------------------------------------------------------------------------------------------------
  Sum                            2.58386744E+03  5.19943129E+02 -1.09267734E-11  2.65999999E+02
```

critic2 took 3.1 s, reading the grids included, with 16 threads (AMD EPYC).

Then they were found with those settings in the hybrid HSE06, with no U.

```
       N       E                     dE             d eps       ncg     rms          rms(c)
DAV:   1    -0.288723540332E+03   -0.28872E+03   -0.36640E+00  4092   0.225E+01    0.123E+00
DAV:   2    -0.288787266710E+03   -0.63726E-01   -0.49349E-01  4480   0.807E+00    0.771E-01
DAV:   3    -0.288795902842E+03   -0.86361E-02   -0.10567E-01  4292   0.352E+00    0.638E-01
DAV:   4    -0.288798795001E+03   -0.28922E-02   -0.42643E-02  3284   0.253E+00    0.438E-01
DAV:   5    -0.288800726638E+03   -0.19316E-02   -0.20388E-02  3144   0.158E+00    0.336E-01
DAV:   6    -0.288801560454E+03   -0.83382E-03   -0.85693E-03  2696   0.122E+00    0.243E-01
DAV:   7    -0.288801754745E+03   -0.19429E-03   -0.28514E-03  1792   0.868E-01    0.189E-01
DAV:   8    -0.288801844831E+03   -0.90086E-04   -0.16087E-03  1568   0.609E-01    0.144E-01
DAV:   9    -0.288801865814E+03   -0.20983E-04   -0.71799E-04  1320   0.631E-01    0.109E-01
DAV:  10    -0.288801891177E+03   -0.25362E-04   -0.59280E-04  1312   0.450E-01    0.843E-02
DAV:  11    -0.288801921920E+03   -0.30744E-04   -0.49489E-04  1312   0.527E-01    0.643E-02
DAV:  12    -0.288801956163E+03   -0.34243E-04   -0.45611E-04  1312   0.407E-01    0.512E-02
DAV:  13    -0.288801992120E+03   -0.35958E-04   -0.41307E-04  1312   0.471E-01    0.395E-02
DAV:  14    -0.288802027049E+03   -0.34928E-04   -0.37815E-04  1312   0.381E-01
   1 F= -.28880203E+03 E0= -.28880203E+03  d E =-.279824E-22  mag=     0.0000
```

```
* Integrated atomic properties
# Integrable properties 1 to 4
# Id   cp   ncp   Name  Z   mult     Volume            Pop             Lap          electrons
  1    1    1      O    8   --   8.06912901E+01  9.28877128E+00 -3.65627454E-01  7.35079860E+00
  2    2    2      O    8   --   8.11021065E+01  9.37701163E+00 -2.65977492E-01  7.35913164E+00
  3    3    3      O    8   --   9.57179181E+01  9.33794309E+00 -3.99904750E-02  7.36924560E+00
  4    4    4      O    8   --   1.00543752E+02  9.33776698E+00  1.60836096E-02  7.36109321E+00
  5    5    5      O    8   --   8.89475172E+01  9.32078384E+00 -3.63301895E-02  7.31862217E+00
  6    6    6      O    8   --   9.27451923E+01  9.33111220E+00 -2.11813348E-02  7.32492327E+00
  7    7    7      O    8   --   8.30928331E+01  9.40913065E+00  2.45953345E-01  7.38243293E+00
  8    8    8      O    8   --   1.05962330E+02  9.35259164E+00  5.45018890E-02  7.32955160E+00
  9    9    9      O    8   --   8.38520418E+01  9.37104303E+00  2.06661256E-01  7.38535515E+00
  10   10   10     O    8   --   1.01712718E+02  9.32250488E+00 -8.77606285E-02  7.33031436E+00
  11   11   11     O    8   --   9.02433519E+01  9.30300978E+00 -3.25434534E-02  7.31394150E+00
  12   12   12     O    8   --   9.28075119E+01  9.34601887E+00  2.45458697E-01  7.32238699E+00
  13   13   13     O    8   --   8.32268964E+01  9.37460351E+00 -4.99606550E-02  7.36652663E+00
  14   14   14     O    8   --   1.04732266E+02  9.46657829E+00 -2.51525833E-01  7.35128543E+00
  15   15   15     O    8   --   1.00202118E+02  9.34201715E+00  1.27432124E-01  7.35445203E+00
  16   16   16     O    8   --   8.22552057E+01  9.33796442E+00 -3.90278192E-02  7.36245042E+00
  17   17   17     O    8   --   9.99090469E+01  9.39819074E+00 -4.15169992E-01  7.36266259E+00
  18   18   18     O    8   --   9.72047414E+01  9.31453025E+00  8.91245839E-02  7.35904827E+00
  19   19   19     S    16  --   8.88143830E+01  1.35410499E+01  7.79770140E-01  3.54653373E+00
  20   20   20     S    16  --   9.27907338E+01  1.29858218E+01  1.28327116E-01  3.52018418E+00
  21   21   21     Mn   25  --   8.57630219E+01  2.26185398E+01 -3.00630818E-01  1.34894280E+01
  22   22   22     Mn   25  --   7.20378468E+01  2.30227916E+01 -1.11771362E-01  1.34899198E+01
  23   23   23     Mn   25  --   7.48001069E+01  2.33300540E+01 -1.79885196E-01  1.34789588E+01
  24   24   24     Mn   25  --   8.71022113E+01  2.25234557E+01  6.35272369E-02  1.34930222E+01
  25   25   25     Mn   25  --   6.84431763E+01  2.34676412E+01  1.11131138E-01  1.34272938E+01
  26   26   26     Mn   25  --   7.15809691E+01  2.21784337E+01  6.55081085E-02  1.34263736E+01
  27   27   27     Sn   50  --   6.91030802E+01  4.59268676E+01  3.67132865E-02  1.14452004E+01
  28   28   28     Sn   50  --   6.97701528E+01  4.69999511E+01  4.49400319E-02  1.14646432E+01
  29   29   29     Sn   50  --   6.94048874E+01  4.55510565E+01 -2.96302220E-03  1.14644515E+01
  30   30   30     Sn   50  --   6.93080348E+01  4.94661228E+01 -1.47868393E-02  1.14497674E+01
------------------------------------------------------------------------------------------------
  Sum                            2.58386744E+03  5.19943358E+02 -1.68419775E-11  2.65999999E+02
```

The error bar is the root of the sum of the squares of the two changes in each element's mean. It covers the settings and the choice between these two functionals, and not the choice of how to divide space.

| Element | First run (e) | Lighter settings (e) | HSE06 (e) | ± |
| --- | --- | --- | --- | --- |
| Mn | +1.524 | +1.526 | +1.532 | 0.007 |
| Sn | +2.527 | +2.528 | +2.544 | 0.016 |
| S | +2.450 | +2.437 | +2.467 | 0.032 |
| O | -1.342 | -1.341 | -1.350 | 0.009 |

Hirshfeld's rule divides space otherwise. It shares the density at each point among the atoms in proportion to their free, neutral densities, and usually gives smaller charges. Here it was applied to the smooth valence density of the first run.

```
* Integrated atomic properties
# Integrable properties 1 to 4
# Id   cp   ncp   Name  Z   mult     Volume            Pop             Lap          electrons
  1    1    1      O    8   --   5.00551013E+01  8.20378744E+00 -2.71059582E+00  6.21380713E+00
  2    2    2      O    8   --   5.07607113E+01  8.19593498E+00 -2.68056424E+00  6.22138905E+00
  3    3    3      O    8   --   5.90051436E+01  8.22633993E+00 -2.48772216E+00  6.23230940E+00
  4    4    4      O    8   --   6.22137132E+01  8.24586778E+00 -2.42897925E+00  6.24309943E+00
  5    5    5      O    8   --   5.29238466E+01  8.31316335E+00 -2.61891247E+00  6.30448982E+00
  6    6    6      O    8   --   5.44454022E+01  8.39865496E+00 -2.57950719E+00  6.32397049E+00
  7    7    7      O    8   --   4.92312316E+01  8.30444819E+00 -2.59027266E+00  6.32595477E+00
  8    8    8      O    8   --   5.92063526E+01  8.30877110E+00 -2.45296400E+00  6.33801334E+00
  9    9    9      O    8   --   4.93830559E+01  8.31797755E+00 -2.59409994E+00  6.32564691E+00
  10   10   10     O    8   --   5.81037224E+01  8.34191705E+00 -2.45703966E+00  6.34251636E+00
  11   11   11     O    8   --   5.35105014E+01  8.35320592E+00 -2.59210244E+00  6.30938350E+00
  12   12   12     O    8   --   5.45765420E+01  8.31327903E+00 -2.56927989E+00  6.32486564E+00
  13   13   13     O    8   --   5.01883457E+01  8.30181598E+00 -2.63027971E+00  6.32866019E+00
  14   14   14     O    8   --   5.83369213E+01  8.34161237E+00 -2.38749009E+00  6.36313437E+00
  15   15   15     O    8   --   5.66907246E+01  8.36881409E+00 -2.39794844E+00  6.36292561E+00
  16   16   16     O    8   --   4.99917627E+01  8.31885282E+00 -2.61851294E+00  6.32870647E+00
  17   17   17     O    8   --   6.05927227E+01  8.22889583E+00 -2.48638598E+00  6.22534658E+00
  18   18   18     O    8   --   5.94557155E+01  8.26510688E+00 -2.51381487E+00  6.22535190E+00
  19   19   19     S    16  --   1.21146300E+02  1.53361638E+01  3.66210013E+00  5.59969089E+00
  20   20   20     S    16  --   1.26713956E+02  1.52088963E+01  3.67670408E+00  5.61018709E+00
  21   21   21     Mn   25  --   1.55992162E+02  2.45137153E+01  3.09168398E+00  1.46563159E+01
  22   22   22     Mn   25  --   1.16567430E+02  2.45326029E+01  3.12528639E+00  1.46635405E+01
  23   23   23     Mn   25  --   1.22356338E+02  2.49614379E+01  3.10046437E+00  1.46439046E+01
  24   24   24     Mn   25  --   1.58792975E+02  2.40108956E+01  3.06769274E+00  1.46573575E+01
  25   25   25     Mn   25  --   1.22872410E+02  2.38433598E+01  3.49094789E+00  1.46496519E+01
  26   26   26     Mn   25  --   1.24456302E+02  2.76912235E+01  3.42152859E+00  1.46246599E+01
  27   27   27     Sn   50  --   1.42180036E+02  4.77047592E+01  4.85968348E+00  1.33946886E+01
  28   28   28     Sn   50  --   1.31020553E+02  4.77192644E+01  4.73343882E+00  1.33826218E+01
  29   29   29     Sn   50  --   1.30162634E+02  4.90623810E+01  4.73221357E+00  1.33844394E+01
  30   30   30     Sn   50  --   1.42934828E+02  4.80960999E+01  4.83472773E+00  1.33933696E+01
------------------------------------------------------------------------------------------------
  Sum                            2.58386744E+03  5.22029245E+02  1.75237602E-12  2.65999999E+02
```

critic2 took 15.0 s, reading the grids included, with 16 threads (AMD EPYC).

| Element | Valence | Mean N | Hirshfeld charge (e) | Bader charge (e) |
| --- | --- | --- | --- | --- |
| Mn | 15 | 14.649 | +0.351 | +1.524 |
| Sn | 14 | 13.389 | +0.611 | +2.527 |
| S | 6 | 5.605 | +0.395 | +2.450 |
| O | 6 | 6.297 | -0.297 | -1.342 |

The nominal charges are oxidation states that were assumed with the composition, and not calculated, so they need not be this structure's. Against them the mean Bader charges are Mn +1.52 for +4 (38%), Sn +2.53 for +4 (63%), S +2.45 for -2 (the opposite sign) and O -1.34 for -2 (67%).

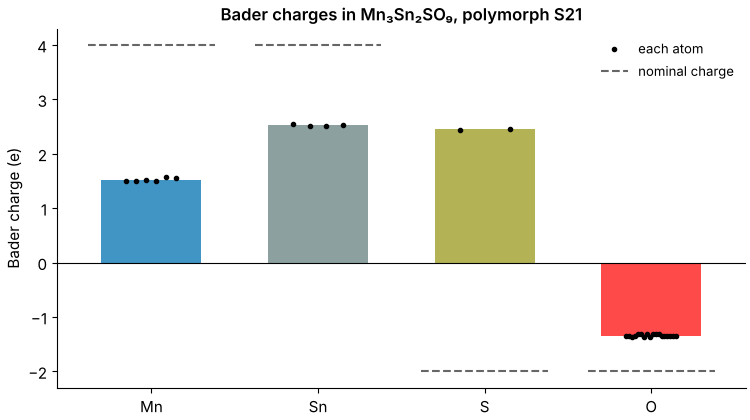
The Bader charge of each atom (dots) and each element's mean (bars), with the assumed nominal charges (dashed).

Neighbours are pairs with no third atom in the sphere that they span, and within 1.2 times either atom's nearest distance, with each distance scaled by the two covalent radii. A contact with under a fifth of the density of the densest one between the same elements is left out, as is one whose line dips twice. Along each pair's straight line the density of all electrons was interpolated, and its least value found. That lies close to the bond critical point of an unbent bond. It is low where closed shells touch, and higher where electrons are shared. Its place divides the distance into two radii.

| Pair | Distance (Å) | In the cell | Least density (e/Å³) | First radius (Å) | Second radius (Å) |
| --- | --- | --- | --- | --- | --- |
| S2–O3 | 1.526 | 1 | 1.846 | 0.61 | 0.92 |
| S1–O17 | 1.531 | 1 | 1.844 | 0.61 | 0.92 |
| S2–O4 | 1.531 | 1 | 1.846 | 0.61 | 0.92 |
| S1–O18 | 1.541 | 1 | 1.809 | 0.62 | 0.92 |
| S1–O1 | 1.598 | 1 | 1.620 | 0.66 | 0.94 |
| S2–O2 | 1.599 | 1 | 1.610 | 0.66 | 0.94 |
| Sn4–O14 | 1.980 | 1 | 0.816 | 1.01 | 0.97 |
| Sn1–O15 | 1.984 | 1 | 0.807 | 1.01 | 0.97 |
| Sn4–O8 | 2.030 | 1 | 0.728 | 1.04 | 0.99 |
| Sn1–O10 | 2.031 | 1 | 0.728 | 1.04 | 1.00 |
| Sn3–O6 | 2.034 | 1 | 0.720 | 1.04 | 1.00 |
| Sn2–O12 | 2.037 | 1 | 0.715 | 1.04 | 1.00 |
| Sn4–O10 | 2.043 | 1 | 0.711 | 1.04 | 1.00 |
| Sn2–O7 | 2.046 | 1 | 0.703 | 1.04 | 1.00 |
| Sn1–O8 | 2.049 | 1 | 0.701 | 1.04 | 1.00 |
| Sn3–O9 | 2.061 | 1 | 0.679 | 1.05 | 1.01 |
| Sn3–O16 | 2.072 | 1 | 0.668 | 1.06 | 1.02 |
| Sn2–O13 | 2.086 | 1 | 0.646 | 1.06 | 1.02 |
| Sn2–O11 | 2.089 | 1 | 0.634 | 1.07 | 1.02 |
| Sn1–O11 | 2.092 | 1 | 0.619 | 1.07 | 1.03 |
| Sn3–O5 | 2.092 | 1 | 0.631 | 1.07 | 1.03 |
| Sn3–O11 | 2.096 | 1 | 0.625 | 1.07 | 1.03 |
| Sn2–O5 | 2.113 | 1 | 0.603 | 1.08 | 1.04 |
| Sn4–O5 | 2.115 | 1 | 0.588 | 1.08 | 1.04 |
| Sn2–O16 | 2.137 | 1 | 0.580 | 1.09 | 1.05 |
| Sn3–O13 | 2.141 | 1 | 0.573 | 1.09 | 1.05 |
| Sn4–O6 | 2.151 | 1 | 0.549 | 1.10 | 1.05 |
| Sn1–O12 | 2.158 | 1 | 0.541 | 1.10 | 1.06 |
| Sn1–O6 | 2.189 | 1 | 0.505 | 1.12 | 1.07 |
| Sn4–O12 | 2.199 | 1 | 0.495 | 1.12 | 1.08 |
| Mn1–O15 | 1.979 | 1 | 0.613 | 0.97 | 1.01 |
| Mn4–O14 | 1.993 | 1 | 0.594 | 0.98 | 1.02 |
| Mn4–O8 | 1.994 | 1 | 0.582 | 0.98 | 1.02 |
| Mn2–O16 | 1.999 | 1 | 0.587 | 0.98 | 1.02 |
| Mn3–O9 | 1.999 | 1 | 0.583 | 0.98 | 1.02 |
| Mn1–O14 | 2.003 | 1 | 0.573 | 1.00 | 1.00 |
| Mn4–O15 | 2.010 | 1 | 0.563 | 1.00 | 1.00 |
| Mn3–O13 | 2.013 | 1 | 0.568 | 0.99 | 1.03 |
| Mn2–O7 | 2.015 | 1 | 0.563 | 0.99 | 1.03 |
| Mn1–O10 | 2.024 | 1 | 0.542 | 0.99 | 1.03 |
| Mn2–O9 | 2.049 | 1 | 0.522 | 1.00 | 1.04 |
| Mn3–O7 | 2.050 | 1 | 0.520 | 1.00 | 1.05 |
| Mn5–O3 | 2.074 | 1 | 0.460 | 1.02 | 1.06 |
| Mn5–O9 | 2.097 | 1 | 0.470 | 1.03 | 1.07 |
| Mn6–O7 | 2.111 | 1 | 0.454 | 1.03 | 1.08 |
| Mn6–O2 | 2.123 | 1 | 0.410 | 1.04 | 1.08 |
| Mn4–O17 | 2.125 | 1 | 0.410 | 1.04 | 1.08 |
| Mn6–O4 | 2.137 | 1 | 0.406 | 1.05 | 1.09 |
| Mn1–O18 | 2.142 | 1 | 0.394 | 1.05 | 1.09 |
| Mn5–O2 | 2.161 | 1 | 0.389 | 1.06 | 1.10 |
| Mn5–O1 | 2.161 | 1 | 0.392 | 1.06 | 1.10 |
| Mn3–O1 | 2.200 | 1 | 0.334 | 1.08 | 1.12 |
| Mn6–O18 | 2.259 | 1 | 0.309 | 1.11 | 1.15 |
| Mn6–O1 | 2.289 | 1 | 0.293 | 1.12 | 1.17 |
| Mn5–O17 | 2.364 | 1 | 0.246 | 1.16 | 1.21 |

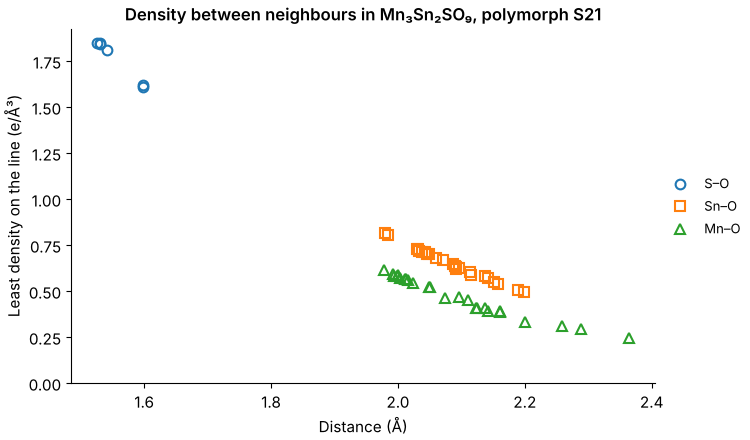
The least electron density on the straight line between each pair of neighbours, against their distance.

This is the density in e/Å³ along the densest contact of each pair of elements, against the share of the way from the first atom to the second.

| Share | S–O, 1.53 Å | Sn–O, 1.98 Å | Mn–O, 1.98 Å |
| --- | --- | --- | --- |
| 0.15 | 45 | 35 | 22.3 |
| 0.20 | 15.8 | 22.8 | 14.6 |
| 0.25 | 5.7 | 13.1 | 7.84 |
| 0.30 | 2.71 | 6.39 | 3.86 |
| 0.35 | 1.96 | 3.05 | 1.91 |
| 0.40 | 1.85 | 1.59 | 1.03 |
| 0.45 | 1.9 | 1 | 0.687 |
| 0.50 | 2.04 | 0.822 | 0.613 |
| 0.55 | 2.28 | 0.863 | 0.705 |
| 0.60 | 2.64 | 1.07 | 0.951 |
| 0.65 | 3.16 | 1.47 | 1.39 |
| 0.70 | 3.87 | 2.11 | 2.09 |
| 0.75 | 4.77 | 3.09 | 3.17 |
| 0.80 | 5.85 | 4.46 | 4.69 |
| 0.85 | 8.42 | 6.2 | 6.62 |

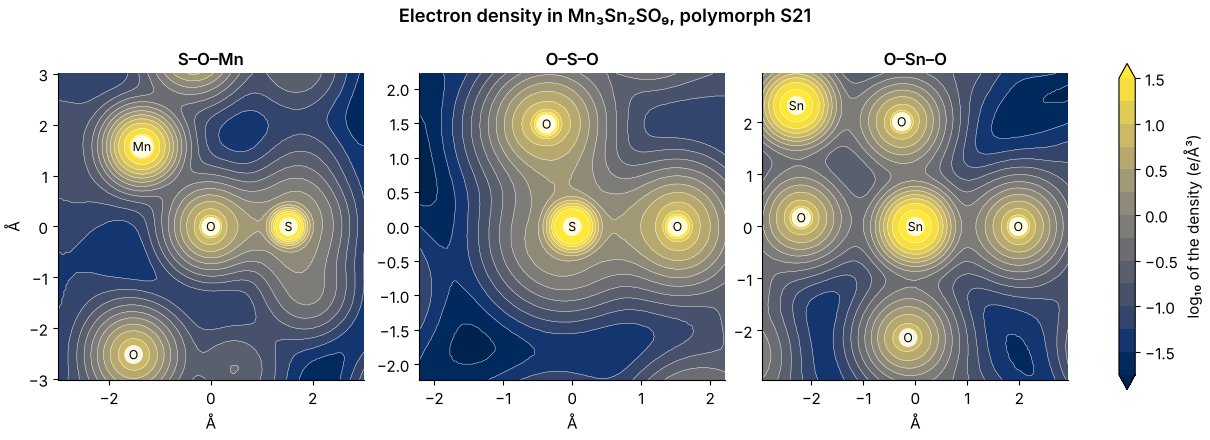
The density of all electrons in planes through S–O–Mn, O–S–O and O–Sn–O, with contours a quarter of a decade apart. Atoms within 0.35 Å of a plane are labelled.

The electron localisation function, ELF, is near 1 where electrons pair, 0.5 in a uniform gas, and near 0 between closed shells. It was found from the smooth valence orbitals, as the mean of the two spins', on a grid of 36×40×70 points, so it is only qualitative near a nucleus, and means nothing inside the cores. These are its values along the same lines.

| Share | S–O | Sn–O | Mn–O |
| --- | --- | --- | --- |
| 0.25 | 0.42 | 0.03 | 0.70 |
| 0.30 | 0.61 | 0.09 | 0.60 |
| 0.35 | 0.73 | 0.17 | 0.40 |
| 0.40 | 0.79 | 0.24 | 0.18 |
| 0.45 | 0.82 | 0.27 | 0.11 |
| 0.50 | 0.83 | 0.32 | 0.20 |
| 0.55 | 0.83 | 0.45 | 0.42 |
| 0.60 | 0.82 | 0.64 | 0.65 |
| 0.65 | 0.79 | 0.77 | 0.81 |
| 0.70 | 0.73 | 0.81 | 0.85 |
| 0.75 | 0.64 | 0.79 | 0.83 |

| Pair | Mean ELF where the density is least |
| --- | --- |
| S–O | 0.80 |
| Sn–O | 0.28 |
| Mn–O | 0.15 |

Its maxima above 0.6 that lie over 0.45 Å from every nucleus mark bonding pairs, lone pairs, or the closed outer shell of an anion or a cation. One this close to a heavy atom can lie inside its core. In a void with almost no density the function is unreliable. Those over 0.5 Å beyond the nearest atom's covalent radius aren't listed. This is the highest beside each site.

| Nearest site | ELF | Fractional position | Distance (Å) | Next nearest | Its distance (Å) |
| --- | --- | --- | --- | --- | --- |
| S2 | 0.99 | 0.944 0.300 0.929 | 0.87 | O2 | 2.08 |
| S1 | 0.99 | 0.444 0.725 0.914 | 0.76 | O18 | 1.97 |
| O4 | 0.89 | 0.167 0.550 0.014 | 0.56 | S2 | 1.84 |
| O3 | 0.88 | 0.639 0.450 0.029 | 0.58 | S2 | 1.78 |
| O17 | 0.88 | 0.306 0.050 0.914 | 0.61 | S1 | 1.82 |
| O1 | 0.88 | 0.444 0.775 0.114 | 0.61 | Mn3 | 1.69 |
| O12 | 0.88 | 0.111 0.575 0.443 | 0.60 | Sn2 | 2.13 |
| O18 | 0.88 | 0.806 0.725 0.914 | 0.63 | S1 | 1.78 |
| O6 | 0.88 | 0.611 0.425 0.443 | 0.63 | Sn3 | 2.13 |
| O2 | 0.87 | 0.000 0.050 0.071 | 0.62 | Mn6 | 1.57 |
| O8 | 0.87 | 0.194 0.450 0.729 | 0.63 | Mn4 | 2.16 |
| O10 | 0.87 | 0.694 0.575 0.729 | 0.60 | Mn1 | 2.07 |
| O5 | 0.87 | 0.028 0.200 0.429 | 0.62 | Mn2 | 2.06 |
| O11 | 0.87 | 0.528 0.825 0.429 | 0.59 | Sn3 | 2.07 |
| O16 | 0.87 | 0.694 0.050 0.243 | 0.58 | Mn2 | 2.24 |
| O13 | 0.87 | 0.167 0.975 0.257 | 0.60 | Sn2 | 2.22 |
| O14 | 0.86 | 0.806 0.150 0.743 | 0.62 | Mn1 | 1.98 |
| O15 | 0.86 | 0.222 0.950 0.657 | 0.60 | Mn4 | 1.94 |
| O9 | 0.85 | 0.333 0.300 0.229 | 0.56 | Mn5 | 1.54 |
| O7 | 0.85 | 0.833 0.675 0.214 | 0.60 | Mn6 | 1.54 |
| Mn5 | 0.72 | 0.333 0.150 0.114 | 0.46 | O2 | 1.72 |
| Mn6 | 0.72 | 0.889 0.875 0.129 | 0.46 | O2 | 1.88 |
| Mn3 | 0.72 | 0.444 0.700 0.214 | 0.47 | O1 | 1.73 |
| Mn2 | 0.72 | 0.972 0.275 0.257 | 0.46 | O16 | 1.88 |
| Mn4 | 0.72 | 0.472 0.150 0.771 | 0.46 | O17 | 1.81 |
| Mn1 | 0.72 | 0.917 0.800 0.714 | 0.45 | O10 | 1.70 |

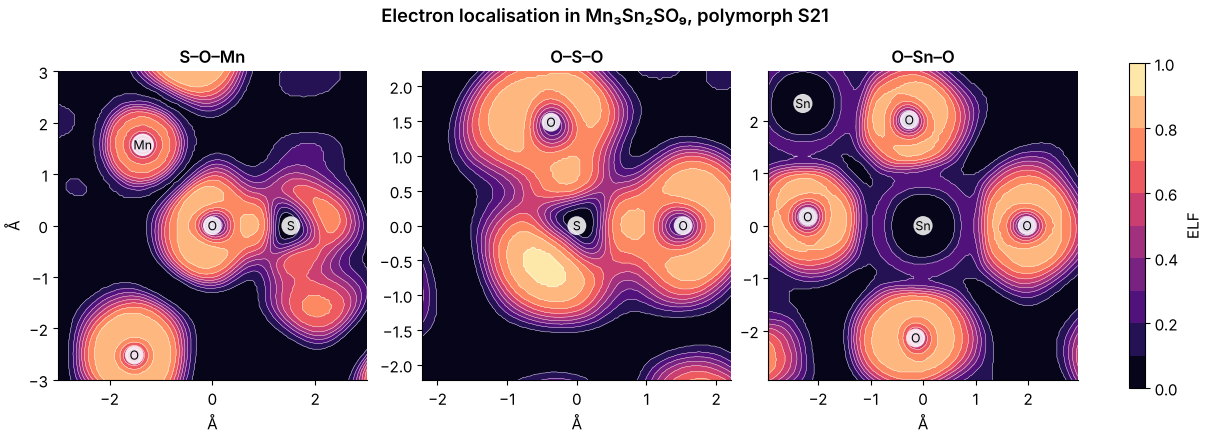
The electron localisation function of the valence electrons in planes through S–O–Mn, O–S–O and O–Sn–O. Atoms within 0.35 Å of a plane are labelled, and values inside their cores mean nothing. Any specks or ragged edges where the density is low are numerical noise.

VASP averages an electron's electrostatic energy in the smooth density over a small sphere round each nucleus. Between atoms of one element, a lower energy tends to bind the core electrons more tightly. It isn't a core level, which also feels exchange and correlation, and the true shape of the atom's own shells inside its sphere. So calculated core levels can split by more or less. These are VASP's values in eV, with the atoms in order of atomic number.

```
 average (electrostatic) potential at core
       1-120.2025       2-120.0534       3-119.7905       4-119.6877       5-119.3318
       6-118.9777       7-118.8598       8-118.4181       9-118.8594      10-118.3086
      11-119.2498      12-118.9516      13-118.7759      14-117.8194      15-117.8697
      16-118.7414      17-119.8203      18-119.9019      19-143.0049      20-142.9349
      21 -92.2242      22 -93.0087      23 -93.0311      24 -92.1994      25 -93.2704
      26 -93.5156      27 -80.5558      28 -81.0710      29 -81.0730      30 -80.5632
```

| Site | Energy at the core (eV) | Below the element's mean (eV) | Madelung potential of the Bader charges (V) | Of the nominal charges (V) |
| --- | --- | --- | --- | --- |
| Mn1 | -92.224 | -0.65 | -16.50 | -43.09 |
| Mn2 | -93.009 | +0.13 | -18.36 | -26.92 |
| Mn3 | -93.031 | +0.16 | -19.12 | -27.88 |
| Mn4 | -92.199 | -0.68 | -16.46 | -42.15 |
| Mn5 | -93.270 | +0.40 | -19.73 | -50.54 |
| Mn6 | -93.516 | +0.64 | -19.37 | -51.26 |
| Sn1 | -80.556 | -0.26 | -25.51 | -28.13 |
| Sn2 | -81.071 | +0.26 | -26.27 | -20.44 |
| Sn3 | -81.073 | +0.26 | -26.25 | -20.28 |
| Sn4 | -80.563 | -0.25 | -25.46 | -27.77 |
| S1 | -143.005 | +0.03 | -29.40 | -27.29 |
| S2 | -142.935 | -0.03 | -30.33 | -27.20 |
| O1 | -120.203 | +1.11 | +15.60 | -0.07 |
| O2 | -120.053 | +0.96 | +15.86 | -0.39 |
| O3 | -119.790 | +0.70 | +15.96 | -9.87 |
| O4 | -119.688 | +0.60 | +15.93 | -10.74 |
| O5 | -119.332 | +0.24 | +17.03 | +46.16 |
| O6 | -118.978 | -0.11 | +16.82 | +44.61 |
| O7 | -118.860 | -0.23 | +15.02 | +42.14 |
| O8 | -118.418 | -0.67 | +17.60 | +32.31 |
| O9 | -118.859 | -0.23 | +15.11 | +43.02 |
| O10 | -118.309 | -0.78 | +17.47 | +30.91 |
| O11 | -119.250 | +0.16 | +16.96 | +45.50 |
| O12 | -118.952 | -0.14 | +16.67 | +44.48 |
| O13 | -118.776 | -0.31 | +14.87 | +42.51 |
| O14 | -117.819 | -1.27 | +16.68 | +31.38 |
| O15 | -117.870 | -1.22 | +16.93 | +31.82 |
| O16 | -118.741 | -0.35 | +14.95 | +41.96 |
| O17 | -119.820 | +0.73 | +17.43 | -12.35 |
| O18 | -119.902 | +0.81 | +17.58 | -13.30 |

The Madelung potentials are Ewald sums over point charges at the other nuclei. A higher one binds electrons more tightly, but it leaves out the atom's own charge and the shapes of its neighbours, so it need not follow small shifts. Their energy, E = ½ Σ qV, is -16.17 eV per atom with the Bader charges and -35.08 with the nominal ones.

## Thermal expansion and heat capacity of polymorph S21

The phonons here are calculated in the learned interatomic potential that was used for the structure search.

A harmonic crystal doesn't expand. A real one does because its frequencies change with strain, so that straining it can lower the phonons' free energy at the cost of some elastic energy. Two routes are taken. The first expands to first order about the static structure, which gives every direction. The second finds the least of the free energy over several volumes, which also gives the bulk modulus against temperature, but it keeps the static shape of the cell at each volume. Neither includes the change of frequency that the phonons' own amplitudes bring.

### Polymorph S21

The structure (P1, 30 atoms) was taken from DFT and relaxed again in the learned potential, since phonons need a structure at rest in the forces that are used. Its volume went from 12.763 to 12.778 Å³ per atom, a change of 0.1%, and the furthest that an atom moved within the cell was 0.072 Å. The conventional cell is then a = 5.502, b = 6.090 and c = 11.442 Å, with α = 90.4°, β = 88.7° and γ = 90.1°.

The force constants come from moving each of the 30 atoms of the primitive cell by ±0.02 Å along three axes, in a supercell of 3240 atoms whose shortest repeat is 36.3 Å. On a mesh of 10×10×6 wave vectors, which avoids Γ, the frequencies reach 30.37 THz and average 11.11 THz. The lowest is 0.29 THz, so none is imaginary.

The mesh's modes are spread as follows, per atom of the crystal. Each mode is divided among the elements by their shares of its kinetic energy.

| Frequency (THz) | All | O | S | Mn | Sn |
| --- | --- | --- | --- | --- | --- |
| 0.00 to 1.01 | 0.0248 | 0.0052 | 0.0022 | 0.0134 | 0.0039 |
| 1.01 to 2.03 | 0.1089 | 0.0220 | 0.0079 | 0.0600 | 0.0190 |
| 2.03 to 3.04 | 0.1783 | 0.0487 | 0.0123 | 0.0762 | 0.0412 |
| 3.04 to 4.05 | 0.2139 | 0.0618 | 0.0118 | 0.0841 | 0.0562 |
| 4.05 to 5.06 | 0.2263 | 0.0764 | 0.0113 | 0.0754 | 0.0632 |
| 5.06 to 6.08 | 0.2276 | 0.1040 | 0.0152 | 0.0588 | 0.0496 |
| 6.08 to 7.09 | 0.2013 | 0.0925 | 0.0148 | 0.0520 | 0.0420 |
| 7.09 to 8.10 | 0.1650 | 0.0686 | 0.0116 | 0.0534 | 0.0313 |
| 8.10 to 9.11 | 0.1532 | 0.0645 | 0.0059 | 0.0474 | 0.0353 |
| 9.11 to 10.13 | 0.1196 | 0.0778 | 0.0020 | 0.0254 | 0.0144 |
| 10.13 to 11.14 | 0.1144 | 0.0829 | 0.0007 | 0.0180 | 0.0128 |
| 11.14 to 12.15 | 0.0382 | 0.0330 | 0.0002 | 0.0030 | 0.0021 |
| 12.15 to 13.16 | 0.0951 | 0.0851 | 0.0005 | 0.0063 | 0.0032 |
| 13.16 to 14.18 | 0.0574 | 0.0533 | 0.0008 | 0.0018 | 0.0016 |
| 14.18 to 15.19 | 0.1149 | 0.1032 | 0.0049 | 0.0038 | 0.0030 |
| 15.19 to 16.20 | 0.1571 | 0.1404 | 0.0039 | 0.0083 | 0.0045 |
| 16.20 to 17.21 | 0.1636 | 0.1487 | 0.0056 | 0.0049 | 0.0043 |
| 17.21 to 18.23 | 0.1087 | 0.1000 | 0.0029 | 0.0022 | 0.0036 |
| 18.23 to 19.24 | 0.0984 | 0.0843 | 0.0095 | 0.0016 | 0.0030 |
| 19.24 to 20.25 | 0.1102 | 0.0964 | 0.0101 | 0.0014 | 0.0024 |
| 20.25 to 21.26 | 0.0889 | 0.0851 | 0.0002 | 0.0014 | 0.0022 |
| 21.26 to 22.28 | 0.0341 | 0.0323 | 0.0000 | 0.0006 | 0.0012 |
| 23.29 to 24.30 | 0.0167 | 0.0111 | 0.0055 | 0.0000 | 0.0000 |
| 24.30 to 25.31 | 0.0500 | 0.0332 | 0.0165 | 0.0002 | 0.0001 |
| 27.34 to 28.35 | 0.0333 | 0.0217 | 0.0116 | 0.0000 | 0.0000 |
| 28.35 to 29.36 | 0.0413 | 0.0271 | 0.0142 | 0.0001 | 0.0000 |
| 29.36 to 30.38 | 0.0587 | 0.0409 | 0.0176 | 0.0001 | 0.0000 |

#### Heat capacity and entropy

With x = hν/kT, a mode adds k·x²eˣ/(eˣ − 1)² to the heat capacity, k[x/(eˣ − 1) − ln(1 − e⁻ˣ)] to the entropy, and hν/2 + kT ln(1 − e⁻ˣ) to the free energy. These are averaged over the mesh, and given per atom. The mean square frequency is 176.39 THz², which corresponds to a Debye temperature of (h/k)·√(5⟨ν²⟩/3) = 823 K.

| T (K) | Free energy (meV) | Energy (meV) | Entropy (k) | Cv (k) | Cv (J/(g K)) |
| --- | --- | --- | --- | --- | --- |
| 0 | 68.94 | 68.94 | 0.0000 | 0.0000 | 0.0000 |
| 30 | 68.88 | 69.08 | 0.0799 | 0.1756 | 0.0379 |
| 40 | 68.78 | 69.28 | 0.1466 | 0.2962 | 0.0639 |
| 50 | 68.62 | 69.60 | 0.2265 | 0.4253 | 0.0917 |
| 75 | 67.89 | 70.85 | 0.4593 | 0.7389 | 0.1594 |
| 100 | 66.63 | 72.75 | 0.7104 | 1.0129 | 0.2184 |
| 125 | 64.82 | 75.19 | 0.9625 | 1.2500 | 0.2696 |
| 150 | 62.48 | 78.11 | 1.2091 | 1.4578 | 0.3144 |
| 200 | 56.25 | 85.17 | 1.6776 | 1.8003 | 0.3883 |
| 250 | 48.08 | 93.51 | 2.1086 | 2.0598 | 0.4442 |
| 300 | 38.14 | 102.82 | 2.5021 | 2.2539 | 0.4861 |
| 350 | 26.57 | 112.86 | 2.8610 | 2.3992 | 0.5174 |
| 400 | 13.53 | 123.45 | 3.1889 | 2.5091 | 0.5411 |
| 450 | −0.87 | 134.45 | 3.4895 | 2.5931 | 0.5592 |
| 500 | −16.51 | 145.76 | 3.7662 | 2.6584 | 0.5733 |
| 600 | −51.14 | 169.10 | 4.2597 | 2.7508 | 0.5933 |
| 700 | −89.74 | 193.08 | 4.6886 | 2.8111 | 0.6063 |
| 800 | −131.80 | 217.49 | 5.0668 | 2.8523 | 0.6152 |
| 900 | −176.95 | 242.21 | 5.4046 | 2.8816 | 0.6215 |
| 1000 | −224.86 | 267.14 | 5.7093 | 2.9031 | 0.6261 |

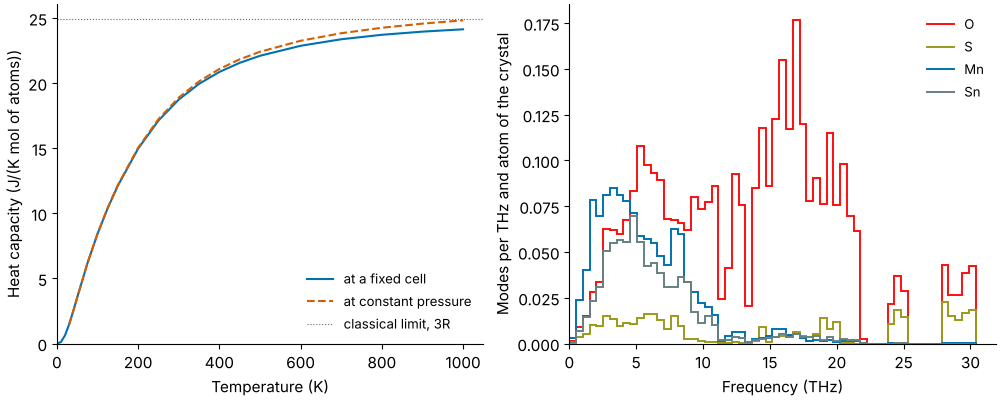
The lattice's heat capacity in S21 (left), and the density of the phonons from which it comes, divided among the elements by their shares of each mode's kinetic energy (right).

#### Stiffness

The cell was strained by ±0.6% in each of the six Voigt directions, with shears as engineering strains, and its atoms were relaxed each time. x, y and z are the Cartesian axes in which the conventional cell's unit vectors are a = (−1.000, 0.000, 0.000), b = (0.002, 1.000, 0.000), c = (−0.023, −0.008, −1.000). Stresses are in GPa, and positive in tension.

| Strain | xx | yy | zz | yz | xz | xy | Energy (meV/atom) | Largest shift (Å) |
| --- | --- | --- | --- | --- | --- | --- | --- | --- |
| +xx | 1.072 | 0.497 | 0.345 | −0.049 | −0.090 | −0.012 | 0.258 | 0.019 |
| −xx | −1.097 | −0.519 | −0.361 | 0.052 | 0.090 | 0.009 | 0.263 | 0.018 |
| +yy | 0.509 | 0.988 | 0.325 | −0.072 | −0.006 | 0.007 | 0.237 | 0.030 |
| −yy | −0.511 | −0.984 | −0.344 | 0.070 | 0.008 | −0.014 | 0.238 | 0.033 |
| +zz | 0.348 | 0.324 | 0.612 | −0.075 | −0.047 | −0.017 | 0.148 | 0.025 |
| −zz | −0.362 | −0.345 | −0.644 | 0.069 | 0.049 | 0.015 | 0.155 | 0.022 |
| +yz | −0.051 | −0.072 | −0.073 | 0.130 | −0.023 | 0.020 | 0.031 | 0.015 |
| −yz | 0.054 | 0.069 | 0.070 | −0.129 | 0.020 | −0.019 | 0.031 | 0.016 |
| +xz | −0.086 | −0.008 | −0.047 | −0.022 | 0.154 | −0.014 | 0.037 | 0.018 |
| −xz | 0.087 | 0.005 | 0.047 | 0.021 | −0.154 | 0.016 | 0.039 | 0.018 |
| +xy | −0.011 | 0.011 | −0.016 | 0.020 | −0.016 | 0.268 | 0.066 | 0.023 |
| −xy | 0.007 | −0.008 | 0.014 | −0.021 | 0.015 | −0.271 | 0.067 | 0.022 |

Each column of the stiffness is the difference between two such stresses over 0.012. So C₁₁ = (1.072 − (−1.097))/0.012 = 180.7 GPa. Making the matrix symmetric and giving it the relaxed structure's symmetry changes no entry by more than 0.3 GPa.

| C (GPa) | xx | yy | zz | yz | xz | xy |
| --- | --- | --- | --- | --- | --- | --- |
| xx | 180.7 | 84.8 | 59.0 | −8.6 | −14.7 | −1.6 |
| yy | 84.8 | 164.3 | 55.8 | −11.8 | −1.1 | 1.7 |
| zz | 59.0 | 55.8 | 104.7 | −12.0 | −7.9 | −2.6 |
| yz | −8.6 | −11.8 | −12.0 | 21.6 | −3.6 | 3.3 |
| xz | −14.7 | −1.1 | −7.9 | −3.6 | 25.7 | −2.5 |
| xy | −1.6 | 1.7 | −2.6 | 3.3 | −2.5 | 44.9 |

Its least eigenvalue is 16.9 GPa, so it resists every strain. Its inverse is the compliance S, and one over the sum of S's upper left nine entries is the static bulk modulus under even pressure, 76.1 GPa.

#### Grüneisen parameters

The force constants were calculated again in each of the twelve strained cells. A mode with eigenvector e and angular frequency ω then has γᵢ = −⟨e|∂D/∂εᵢ|e⟩/(2ω²) = −∂ln ω/∂εᵢ, where D is the dynamical matrix, and its volume parameter is the mean of γ along x, y and z. The optical modes at Γ are these. Modes within 0.005 THz share their mean. No separate long-range electric term is added to the phonons, so the splitting of longitudinal from transverse optical modes is missing at Γ and rough near it.

| Mode | THz | Mostly | γ xx | γ yy | γ zz | γ volume |
| --- | --- | --- | --- | --- | --- | --- |
| 4 | 1.08 | Mn 48% | −4.07 | 3.85 | 4.87 | 1.55 |
| 5 | 1.69 | Mn 42% | 1.96 | 1.18 | 1.04 | 1.39 |
| 6 | 1.91 | Mn 62% | 5.31 | −1.69 | 2.11 | 1.91 |
| 7 | 2.01 | Mn 82% | 2.48 | 5.19 | 6.33 | 4.67 |
| 8 | 2.44 | O 44% | 0.07 | 0.53 | −0.71 | −0.04 |
| 9 | 2.79 | Mn 49% | −0.03 | 1.39 | 1.56 | 0.97 |
| 10 | 3.00 | Mn 39% | −0.13 | 0.38 | 0.35 | 0.20 |
| 11 | 3.07 | Mn 36% | 0.09 | 0.82 | 0.48 | 0.46 |
| 12 | 3.39 | Mn 32% | 0.79 | 0.78 | 0.55 | 0.71 |
| 13 | 3.47 | Mn 49% | 0.00 | 0.94 | −0.94 | 0.00 |
| 14 | 3.57 | Mn 60% | 1.45 | 0.12 | −0.27 | 0.43 |
| 15 | 3.68 | O 58% | 0.58 | −2.41 | −0.55 | −0.79 |
| 16 | 3.98 | Mn 71% | 0.59 | 0.92 | 0.75 | 0.75 |
| 17 | 4.04 | Mn 34% | 0.94 | 0.32 | 1.05 | 0.77 |
| 18 | 4.22 | Mn 52% | 0.54 | 0.60 | 0.48 | 0.54 |
| 19 | 4.48 | O 50% | 0.35 | 0.86 | 0.90 | 0.70 |
| 20 | 4.57 | O 37% | 0.81 | 1.02 | 0.15 | 0.66 |
| 21 | 4.76 | Sn 52% | 0.56 | 0.63 | 0.64 | 0.61 |
| 22 | 4.82 | Sn 36% | 1.00 | 0.29 | 0.68 | 0.66 |
| 23 | 5.12 | O 38% | 1.40 | 1.59 | 1.71 | 1.57 |
| 24 | 5.33 | O 50% | 0.49 | 0.44 | 0.60 | 0.51 |
| 25 | 5.48 | O 41% | 0.06 | 0.50 | 0.66 | 0.41 |
| 26 | 5.53 | O 47% | 0.11 | 0.17 | 0.37 | 0.22 |
| 27 | 5.66 | O 43% | 0.74 | 1.09 | 0.47 | 0.77 |
| 28 | 5.80 | O 38% | 0.49 | 0.94 | 0.12 | 0.52 |
| 29 | 6.09 | O 57% | 0.01 | −0.08 | 0.01 | −0.02 |
| 30 | 6.19 | O 59% | 1.46 | 1.73 | 1.33 | 1.50 |
| 31 | 6.40 | Sn 38% | 0.72 | 0.66 | 0.08 | 0.49 |
| 32 | 6.48 | O 55% | 1.11 | 0.99 | 0.98 | 1.03 |
| 33 | 6.58 | Mn 42% | 0.73 | 0.59 | 0.31 | 0.55 |
| 34 | 6.84 | O 33% | 1.20 | 0.81 | 1.23 | 1.08 |
| 35 | 7.01 | O 47% | 0.85 | 0.71 | 0.17 | 0.58 |
| 36 | 7.09 | O 49% | 0.19 | 0.71 | 0.23 | 0.38 |
| 37 | 7.59 | Mn 47% | 0.64 | 0.74 | 0.95 | 0.78 |
| 38 | 7.63 | O 62% | 0.77 | −0.25 | 0.20 | 0.24 |
| 39 | 7.80 | O 52% | 1.71 | 1.45 | 2.24 | 1.80 |
| 40 | 7.85 | Mn 59% | 0.69 | 0.29 | 0.76 | 0.58 |
| 41 | 8.00 | O 41% | 0.60 | 0.73 | 0.29 | 0.54 |
| 42 | 8.05 | O 45% | 0.51 | 0.66 | 0.71 | 0.63 |
| 43 | 8.38 | Mn 48% | 0.54 | 0.20 | 0.32 | 0.35 |
| 44 | 8.42 | Mn 44% | 1.24 | 1.72 | 2.15 | 1.70 |
| 45 | 9.06 | O 63% | 1.61 | −0.16 | 0.24 | 0.56 |
| 46 | 9.33 | O 68% | 1.06 | 0.82 | −0.36 | 0.51 |
| 47 | 9.52 | O 72% | 2.00 | 1.14 | 0.63 | 1.26 |
| 48 | 10.00 | O 61% | 0.55 | 0.64 | 0.43 | 0.54 |
| 49 | 10.19 | O 59% | 0.77 | 0.91 | 0.96 | 0.88 |
| 50 | 10.57 | O 71% | 0.53 | 1.21 | 0.70 | 0.81 |
| 51 | 10.76 | O 70% | 0.48 | 0.87 | 0.77 | 0.70 |
| 52 | 11.10 | O 82% | 1.79 | 0.65 | 0.70 | 1.05 |
| 53 | 11.22 | O 77% | 0.56 | 0.91 | 0.39 | 0.62 |
| 54 | 11.77 | O 83% | 1.38 | 0.63 | 0.67 | 0.89 |
| 55 | 12.54 | O 92% | 1.46 | 0.98 | 0.81 | 1.08 |
| 56 | 12.70 | O 86% | 1.42 | 0.40 | 0.30 | 0.71 |
| 57 | 13.72 | O 92% | 0.44 | 0.63 | 0.52 | 0.53 |
| 58 | 13.96 | O 95% | 0.74 | 0.79 | 0.74 | 0.75 |
| 59 | 14.45 | O 88% | 0.60 | 0.48 | 0.31 | 0.46 |
| 60 | 14.57 | O 93% | 1.03 | 0.90 | 0.38 | 0.77 |
| 61 | 14.85 | O 91% | 1.50 | 1.13 | 0.76 | 1.13 |
| 62 | 14.90 | O 89% | 1.37 | 1.04 | 0.34 | 0.92 |
| 63 | 15.04 | O 88% | 1.25 | 1.09 | 0.95 | 1.10 |
| 64 | 15.57 | O 92% | 1.58 | 1.09 | 0.41 | 1.03 |
| 65 | 15.79 | O 88% | 0.95 | 0.41 | 0.46 | 0.61 |
| 66 | 16.05 | O 89% | 1.43 | 0.87 | 0.49 | 0.93 |
| 67 | 16.29 | O 85% | 0.42 | 0.56 | 0.52 | 0.50 |
| 68 | 16.31 | O 89% | 1.33 | 1.30 | 0.85 | 1.16 |
| 69 | 16.74 | O 96% | 1.39 | 1.51 | 0.55 | 1.15 |
| 70 | 16.90 | O 94% | 1.14 | 0.82 | 0.37 | 0.78 |
| 71 | 17.08 | O 94% | 1.35 | 1.18 | 0.75 | 1.09 |
| 72 | 17.16 | O 90% | 1.52 | 0.91 | 0.48 | 0.97 |
| 73 | 17.45 | O 90% | 0.50 | 0.71 | 0.48 | 0.56 |
| 74 | 17.68 | O 94% | 1.40 | 1.23 | 0.67 | 1.10 |
| 75 | 18.07 | O 88% | 1.06 | 1.11 | 0.58 | 0.92 |
| 76 | 18.85 | O 85% | 0.91 | 0.83 | 0.45 | 0.73 |
| 77 | 19.00 | O 87% | 0.91 | 0.90 | 0.45 | 0.75 |
| 78 | 19.24 | O 93% | 1.06 | 1.13 | 0.61 | 0.94 |
| 79 | 19.55 | O 95% | 1.12 | 1.14 | 0.48 | 0.91 |
| 80 | 19.72 | O 71% | 0.60 | 0.55 | 1.12 | 0.76 |
| 81 | 20.44 | O 97% | 0.99 | 1.32 | 0.57 | 0.96 |
| 82 | 20.47 | O 94% | 1.00 | 1.21 | 0.63 | 0.95 |
| 83 | 20.89 | O 97% | 1.04 | 0.96 | 0.66 | 0.89 |
| 84 | 21.45 | O 96% | 1.01 | 1.12 | 0.55 | 0.89 |
| 85 | 24.02 | O 67% | 0.26 | 0.50 | 0.14 | 0.30 |
| 86 | 25.04 | O 65% | 0.46 | 0.67 | 1.62 | 0.91 |
| 87 | 28.10 | O 62% | 0.12 | 0.14 | 0.01 | 0.09 |
| 88 | 28.46 | O 65% | 0.18 | 0.15 | 0.29 | 0.21 |
| 89 | 29.15 | O 70% | 0.33 | −0.17 | −0.29 | −0.04 |
| 90 | 29.89 | O 72% | 0.15 | 0.11 | 0.09 | 0.12 |

Over the whole mesh, with the branches numbered by frequency at each wave vector:

| Branch | Range (THz) | Mean γ | Its standard deviation | Heat capacity at 300 K (k) | Mostly |
| --- | --- | --- | --- | --- | --- |
| 1 | 0.29 to 1.34 | 7.05 | 9.42 | 0.998 | Mn 60% |
| 2 | 0.39 to 1.65 | 2.93 | 2.00 | 0.996 | Mn 58% |
| 3 | 0.71 to 1.90 | 1.77 | 1.15 | 0.994 | Mn 51% |
| 4 | 1.08 to 2.22 | 1.49 | 0.84 | 0.992 | Mn 54% |
| 5 | 1.61 to 2.53 | 0.71 | 0.84 | 0.990 | Mn 46% |
| 6 | 1.92 to 2.75 | 0.85 | 1.04 | 0.988 | Mn 44% |
| 7 | 2.03 to 2.93 | 0.68 | 1.01 | 0.986 | Mn 44% |
| 8 | 2.46 to 3.01 | 0.37 | 0.36 | 0.984 | Mn 38% |
| 9 | 2.60 to 3.11 | 0.50 | 0.31 | 0.982 | Mn 39% |
| 10 | 2.82 to 3.24 | 0.53 | 0.42 | 0.980 | Mn 40% |
| 11 | 3.01 to 3.42 | 0.44 | 0.40 | 0.978 | Mn 40% |
| 12 | 3.22 to 3.50 | 0.26 | 0.33 | 0.976 | Mn 39% |
| 13 | 3.40 to 3.65 | 0.33 | 0.32 | 0.974 | Mn 40% |
| 14 | 3.49 to 3.81 | 0.38 | 0.32 | 0.972 | Mn 41% |
| 15 | 3.66 to 4.01 | 0.43 | 0.31 | 0.969 | Mn 36% |
| 16 | 3.74 to 4.25 | 0.54 | 0.24 | 0.966 | Mn 37% |
| 17 | 3.84 to 4.45 | 0.46 | 0.22 | 0.963 | Mn 36% |
| 18 | 3.98 to 4.70 | 0.49 | 0.22 | 0.961 | Mn 40% |
| 19 | 4.10 to 4.81 | 0.52 | 0.21 | 0.958 | Mn 36% |
| 20 | 4.31 to 4.92 | 0.50 | 0.20 | 0.956 | O 34% |
| 21 | 4.46 to 5.05 | 0.55 | 0.22 | 0.953 | O 34% |
| 22 | 4.64 to 5.18 | 0.44 | 0.16 | 0.951 | O 35% |
| 23 | 4.77 to 5.29 | 0.53 | 0.23 | 0.948 | O 39% |
| 24 | 4.96 to 5.44 | 0.52 | 0.23 | 0.945 | O 44% |
| 25 | 5.04 to 5.58 | 0.63 | 0.22 | 0.941 | O 45% |
| 26 | 5.18 to 5.69 | 0.68 | 0.28 | 0.939 | O 46% |
| 27 | 5.41 to 5.82 | 0.58 | 0.27 | 0.936 | O 47% |
| 28 | 5.53 to 5.94 | 0.65 | 0.25 | 0.933 | O 47% |
| 29 | 5.67 to 6.19 | 0.70 | 0.30 | 0.928 | O 47% |
| 30 | 5.85 to 6.32 | 0.74 | 0.29 | 0.925 | O 47% |
| 31 | 6.15 to 6.39 | 0.66 | 0.26 | 0.920 | O 44% |
| 32 | 6.30 to 6.59 | 0.62 | 0.23 | 0.917 | O 44% |
| 33 | 6.41 to 6.77 | 0.89 | 0.30 | 0.913 | O 45% |
| 34 | 6.61 to 6.90 | 0.87 | 0.23 | 0.908 | O 48% |
| 35 | 6.73 to 7.11 | 0.72 | 0.28 | 0.904 | O 48% |
| 36 | 6.87 to 7.31 | 0.66 | 0.21 | 0.899 | O 49% |
| 37 | 7.06 to 7.61 | 0.76 | 0.23 | 0.893 | O 47% |
| 38 | 7.25 to 7.80 | 1.09 | 0.31 | 0.887 | O 40% |
| 39 | 7.51 to 7.96 | 1.06 | 0.34 | 0.881 | O 38% |
| 40 | 7.65 to 8.14 | 0.97 | 0.29 | 0.875 | O 37% |
| 41 | 7.86 to 8.51 | 0.74 | 0.29 | 0.869 | Mn 37% |
| 42 | 8.07 to 8.60 | 1.15 | 0.52 | 0.865 | O 40% |
| 43 | 8.27 to 8.75 | 0.81 | 0.25 | 0.859 | O 39% |
| 44 | 8.43 to 8.88 | 0.75 | 0.31 | 0.854 | O 39% |
| 45 | 8.86 to 9.19 | 0.61 | 0.13 | 0.844 | O 56% |
| 46 | 9.06 to 9.47 | 0.66 | 0.18 | 0.836 | O 60% |
| 47 | 9.39 to 9.69 | 0.84 | 0.18 | 0.827 | O 65% |
| 48 | 9.63 to 10.03 | 0.75 | 0.14 | 0.817 | O 69% |
| 49 | 9.88 to 10.33 | 0.79 | 0.09 | 0.808 | O 66% |
| 50 | 10.15 to 10.63 | 0.84 | 0.08 | 0.797 | O 67% |
| 51 | 10.54 to 10.80 | 0.80 | 0.08 | 0.789 | O 76% |
| 52 | 10.97 to 11.12 | 0.67 | 0.07 | 0.776 | O 77% |
| 53 | 11.29 to 12.02 | 0.94 | 0.08 | 0.753 | O 86% |
| 54 | 11.86 to 12.44 | 0.93 | 0.12 | 0.734 | O 88% |
| 55 | 12.43 to 12.84 | 0.93 | 0.12 | 0.721 | O 91% |
| 56 | 12.71 to 13.11 | 0.64 | 0.11 | 0.709 | O 89% |
| 57 | 13.39 to 13.91 | 0.67 | 0.07 | 0.681 | O 92% |
| 58 | 13.89 to 14.41 | 0.72 | 0.08 | 0.666 | O 93% |
| 59 | 14.35 to 14.50 | 0.42 | 0.09 | 0.654 | O 87% |
| 60 | 14.56 to 14.80 | 0.89 | 0.08 | 0.645 | O 92% |
| 61 | 14.73 to 15.01 | 1.00 | 0.08 | 0.638 | O 91% |
| 62 | 15.03 to 15.59 | 1.06 | 0.05 | 0.620 | O 88% |
| 63 | 15.10 to 15.78 | 0.96 | 0.08 | 0.612 | O 89% |
| 64 | 15.54 to 15.87 | 0.90 | 0.14 | 0.605 | O 90% |
| 65 | 15.69 to 16.18 | 0.91 | 0.14 | 0.598 | O 90% |
| 66 | 15.92 to 16.34 | 0.96 | 0.10 | 0.591 | O 90% |
| 67 | 16.10 to 16.68 | 0.84 | 0.17 | 0.579 | O 90% |
| 68 | 16.39 to 16.83 | 0.90 | 0.15 | 0.572 | O 91% |
| 69 | 16.65 to 17.00 | 0.76 | 0.21 | 0.566 | O 91% |
| 70 | 16.85 to 17.19 | 0.85 | 0.12 | 0.558 | O 92% |
| 71 | 17.04 to 17.30 | 0.88 | 0.15 | 0.553 | O 91% |
| 72 | 17.19 to 17.43 | 0.83 | 0.18 | 0.546 | O 91% |
| 73 | 17.41 to 17.80 | 0.95 | 0.12 | 0.535 | O 92% |
| 74 | 17.69 to 18.08 | 1.05 | 0.06 | 0.525 | O 93% |
| 75 | 18.08 to 18.70 | 0.85 | 0.08 | 0.508 | O 88% |
| 76 | 18.36 to 18.92 | 0.87 | 0.10 | 0.499 | O 90% |
| 77 | 18.91 to 19.13 | 0.60 | 0.07 | 0.486 | O 79% |
| 78 | 19.23 to 19.65 | 0.91 | 0.03 | 0.471 | O 91% |
| 79 | 19.53 to 19.80 | 0.85 | 0.05 | 0.465 | O 88% |
| 80 | 19.72 to 20.01 | 0.81 | 0.04 | 0.459 | O 80% |
| 81 | 19.99 to 20.50 | 0.93 | 0.02 | 0.444 | O 96% |
| 82 | 20.49 to 20.81 | 0.93 | 0.02 | 0.432 | O 95% |
| 83 | 20.84 to 21.27 | 0.90 | 0.02 | 0.420 | O 96% |
| 84 | 21.33 to 21.80 | 0.86 | 0.01 | 0.404 | O 95% |
| 85 | 24.03 to 24.49 | 0.37 | 0.12 | 0.323 | O 67% |
| 86 | 24.66 to 25.26 | 0.83 | 0.12 | 0.306 | O 66% |
| 87 | 28.10 to 28.35 | 0.15 | 0.02 | 0.228 | O 65% |
| 88 | 28.46 to 29.03 | 0.06 | 0.10 | 0.216 | O 65% |
| 89 | 29.15 to 29.52 | 0.08 | 0.09 | 0.204 | O 70% |
| 90 | 29.85 to 30.37 | 0.11 | 0.01 | 0.191 | O 70% |

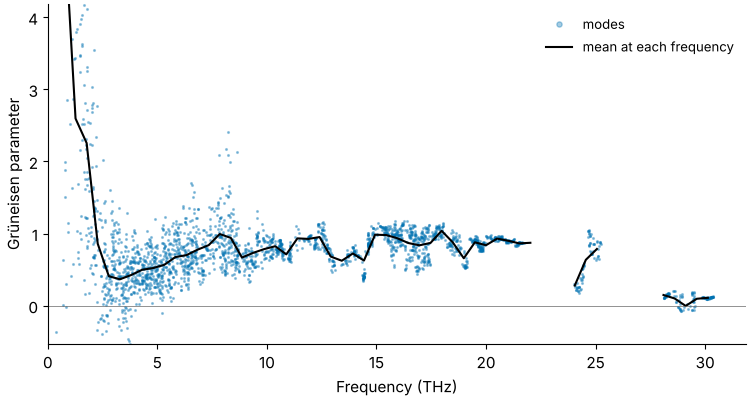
The volume Grüneisen parameters of 2,500 modes of S21 picked at random from the mesh, of which 22 lie outside the plot. A positive one softens as the crystal swells. Modes with a negative one hold 2.8% of the heat capacity at 300 K.

#### Expansion to first order

Warming at a fixed cell builds up a thermal pressure, positive in compression, whose slope with temperature is Σ c·γᵢ/V over the modes, where c is a mode's heat capacity. Letting the cell yield turns that into α = S·Σ c·γ/V. At 300 K, Cv = 2.2539 k per atom and V = 12.778 Å³ per atom, so Cv/V = 2.4353 MPa/K.

| Direction | γ, weighted by heat capacity | Thermal pressure's slope (MPa/K) | α (10⁻⁶/K) |
| --- | --- | --- | --- |
| xx | 0.861 | 2.097 | 6.35 |
| yy | 0.809 | 1.969 | 3.10 |
| zz | 0.903 | 2.199 | 18.40 |
| yz | −0.091 | −0.221 | 7.34 |
| xz | 0.123 | 0.299 | 22.44 |
| xy | 0.031 | 0.077 | 3.60 |

The first three add up to a volume coefficient of 27.9×10⁻⁶/K, and the shears are engineering strains. The tensor's principal values are −0.4, 2.4, 25.8×10⁻⁶/K. Zero-point motion alone swells the static cell by 0.67% in volume. The heat capacity at constant pressure adds T·V·α·C·α, which is 0.0181 k per atom at 300 K.

| T (K) | γ = αBV/Cv | α along a (10⁻⁶/K) | along b | along c | α volume | Volume over the static one (%) | Cp (J/(K mol of atoms)) |
| --- | --- | --- | --- | --- | --- | --- | --- |
| 30 | 3.123 | 0.67 | −2.18 | 9.57 | 7.78 | 0.677 | 1.462 |
| 40 | 2.232 | 0.84 | −2.04 | 10.91 | 9.39 | 0.686 | 2.467 |
| 50 | 1.789 | 1.05 | −1.78 | 11.91 | 10.80 | 0.696 | 3.542 |
| 75 | 1.329 | 1.65 | −1.03 | 13.78 | 13.94 | 0.727 | 6.157 |
| 100 | 1.153 | 2.32 | −0.34 | 15.11 | 16.58 | 0.765 | 8.444 |
| 125 | 1.061 | 3.00 | 0.27 | 16.08 | 18.82 | 0.810 | 10.426 |
| 150 | 1.003 | 3.67 | 0.83 | 16.80 | 20.75 | 0.859 | 12.167 |
| 200 | 0.934 | 4.82 | 1.79 | 17.82 | 23.88 | 0.971 | 15.046 |
| 250 | 0.895 | 5.70 | 2.54 | 18.49 | 26.18 | 1.097 | 17.238 |
| 300 | 0.870 | 6.35 | 3.10 | 18.96 | 27.85 | 1.232 | 18.890 |
| 350 | 0.854 | 6.82 | 3.52 | 19.29 | 29.07 | 1.374 | 20.138 |
| 400 | 0.841 | 7.17 | 3.82 | 19.53 | 29.97 | 1.522 | 21.091 |
| 450 | 0.833 | 7.43 | 4.06 | 19.72 | 30.65 | 1.674 | 21.829 |
| 500 | 0.826 | 7.63 | 4.23 | 19.85 | 31.17 | 1.828 | 22.411 |
| 600 | 0.816 | 7.91 | 4.48 | 20.05 | 31.88 | 2.144 | 23.258 |
| 700 | 0.811 | 8.08 | 4.64 | 20.17 | 32.35 | 2.465 | 23.836 |
| 800 | 0.806 | 8.20 | 4.75 | 20.26 | 32.66 | 2.790 | 24.255 |
| 900 | 0.804 | 8.29 | 4.82 | 20.31 | 32.88 | 3.118 | 24.574 |
| 1000 | 0.802 | 8.35 | 4.88 | 20.36 | 33.04 | 3.448 | 24.827 |

Under 30 K the mesh is too coarse for the few modes that count.

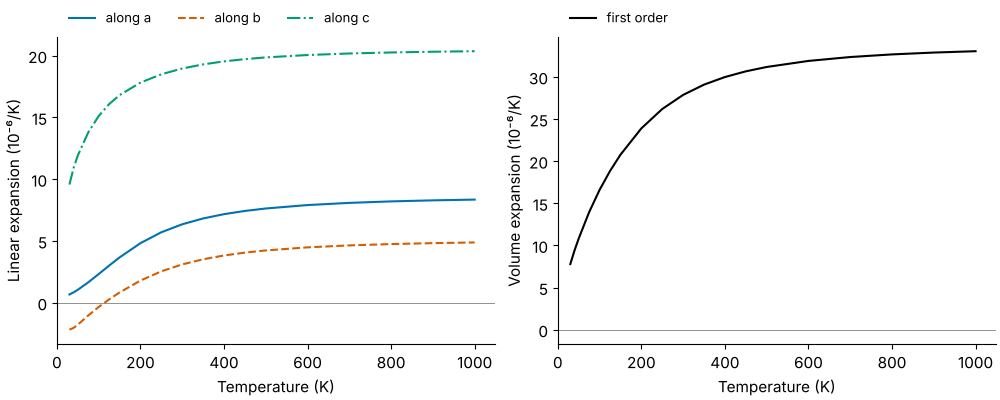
The coefficients of thermal expansion of S21, along the conventional cell's axes to first order (left) and of its volume (right).

#### The quasi-harmonic approximation over volume

At each of these volumes the cell's shape and the atoms were relaxed in the static potential, and the phonons were calculated again. Energies are in meV per atom, the static one being measured from the static minimum.

| Change (%) | Volume (Å³/atom) | Static energy | Static pressure (GPa) | Lowest mode (THz) | Mean (THz) | Phonons' free energy at 0 K | 300 K | 600 K | 900 K | In the fit |
| --- | --- | --- | --- | --- | --- | --- | --- | --- | --- | --- |
| −3.5 | 12.331 | 4.01 | 2.954 | 0.27 | 11.348 | 70.40 | 40.44 | −47.27 | −171.36 | no |
| −2.0 | 12.522 | 1.28 | 1.632 | 0.29 | 11.244 | 69.75 | 39.42 | −48.99 | −173.84 | no |
| −1.0 | 12.650 | 0.31 | 0.792 | 0.30 | 11.178 | 69.34 | 38.81 | −50.00 | −175.29 | no |
| 0.0 | 12.778 | 0.00 | 0.000 | 0.28 | 11.113 | 68.94 | 38.13 | −51.15 | −176.96 | no |
| 1.0 | 12.906 | 0.29 | −0.723 | 0.39i | 11.050 | 68.55 | 37.48 | −52.22 | −178.46 | no |
| 2.0 | 13.033 | 1.14 | −1.389 | 0.64i | 10.988 | 68.17 | 36.84 | −53.24 | −179.88 | no |
| 3.5 | 13.225 | 3.30 | −2.170 | 0.98i | 10.907 | 67.68 | 36.47 | −53.40 | −179.70 | no |
| 5.0 | 13.417 | 6.28 | −2.844 | 1.15i | 10.836 | 67.26 | 36.69 | −52.26 | −177.50 | no |
| 7.0 | 13.672 | 11.41 | −3.803 | 0.27 | 10.756 | 66.73 | 35.13 | −56.05 | −183.98 | no |
| 9.5 | 13.992 | 20.39 | −5.180 | 0.29 | 10.599 | 65.75 | 33.48 | −58.90 | −188.11 | no |

Modes that are imaginary or under 0.1 THz are left out of the sums, and take their entropy with them. So the fit uses the longest run of volumes round the static one in which a real lowest mode keeps a third of its frequency, the share that is left out changes by under 0.05%, the cell relaxed, and the results lie on smooth curves.

Fewer than five volumes remain, or the least free energy lies outside them even at 0 K, so this route gives no value.

#### Error bars

The first-order calculation was repeated with a supercell of 1440 atoms, a mesh of 8×8×4 and strains of ±1.0%. Its lowest mode is 0.22 THz. At 300 K the two runs give the following.

| Run | α along a (10⁻⁶/K) | along b | along c | α volume | γ = αBV/Cv | Static B (GPa) | Cp (J/(K mol of atoms)) | Entropy (J/(K mol of atoms)) |
| --- | --- | --- | --- | --- | --- | --- | --- | --- |
| Main | 6.35 | 3.10 | 18.96 | 27.85 | 0.87 | 76.11 | 18.89 | 20.80 |
| Repeated | 7.73 | 3.22 | 24.08 | 34.03 | 1.06 | 75.81 | 18.99 | 20.81 |

| Value | Source | Arithmetic | Change |
| --- | --- | --- | --- |
| Volume expansion, first order (10⁻⁶/K) | supercell, mesh and strain | 34.03 − 27.85 | 6.18 |
| Grüneisen parameter, αBV/Cv | supercell, mesh and strain | 1.06 − 0.87 | 0.19 |
| Cp (J/(K mol of atoms)) | supercell, mesh and strain | 18.99 − 18.89 | 0.10 |
| Cp (J/(K mol of atoms)) | the expansion's bar | 2 × 6.18/28.65 × 0.15, which is Cp − Cv; 28.65 is the sum of the principal expansions without their signs | 0.06 |
| Vibrational entropy (J/(K mol of atoms)) | supercell, mesh and strain | 20.81 − 20.80 | 0.01 |
| Static bulk modulus (GPa) | supercell, mesh and strain | 75.81 − 76.11 | −0.30 |

A value's bar is the root of the sum of the squares of its changes, and at least one in the last place that is printed.

### The polymorph's values

| At 300 K | Value | Error bar | The bar covers |
| --- | --- | --- | --- |
| Volume expansion, first order (10⁻⁶/K) | 27.9 | ±6.2 | supercell, mesh and strain |
| Grüneisen parameter, αBV/Cv | 0.87 | ±0.19 | supercell, mesh and strain |
| Cp (J/(K mol of atoms)) | 18.89 | ±0.12 | supercell, mesh and strain; the expansion's bar |
| Vibrational entropy (J/(K mol of atoms)) | 20.80 | ±0.01 | supercell, mesh and strain |
| Static bulk modulus (GPa) | 76.1 | ±0.3 | supercell, mesh and strain |
| Cp (J/(g K)) | 0.490 | ±0.003 | supercell, mesh and strain; the expansion's bar |
| Debye temperature of the hot limit, from the mean square frequency (K) | 823 | not calculated | nothing |

The linear expansion of S21 at 300 K, to first order and in 10⁻⁶/K, is:

| Run | Along a | Along b | Along c | Least principal value | Middle | Greatest |
| --- | --- | --- | --- | --- | --- | --- |
| Main | 6.4 | 3.1 | 19.0 | −0.4 | 2.4 | 25.8 |
| Repeated with other settings | 7.7 | 3.2 | 24.1 | −10.2 | 1.6 | 42.6 |

As a test, six supercells were drawn from the harmonic phonons' own distribution of displacements, with zero-point motion. This is the rms force that the harmonic constants miss in them, as a share of the whole, at the first of 100, 300 and 600 K where it passes 40%. The test's supercell is smaller than the phonons', and has harmonic constants of its own. A large share need not shift an element's mean frequency much.

| T (K) | All atoms of S21 | O | S | Mn | Sn |
| --- | --- | --- | --- | --- | --- |
| 300 | 32% | 31% | 26% | 51% | 25% |
| 600 | 54% | 53% | 39% | 77% | 31% |

No bar covers anharmonicity beyond the quasi-harmonic level or the functional's error. The two runs' linear values differ by over half of their range, so the anisotropy isn't resolved. For S21 the route over volume gave too little to compare with, so the expansion's bar lacks the two theories' difference, which may be its largest part. The potential has no spins, so magnetic order, its heat capacity and its coupling to the lattice are left out. In S21 54% of the rms force at 600 K isn't harmonic, so its values at that temperature and above are rough. For Mn in S21 51% of the rms force isn't harmonic at 300 K, so that element's motion is rough from there. No separate long-range electric term is added to the phonons, so the splitting of longitudinal from transverse optical modes is missing at Γ and rough near it. Values above room temperature assume that the phase survives.

## Powder patterns and thermal motion of polymorph S21

DFT here is VASP in r²SCAN+rVV10.

The phonons here are calculated in the learned interatomic potential that was used for the structure search.

A powder pattern is how a laboratory would recognise the phase. The lines' places follow from the cell by Bragg's law, λ = 2d sin θ, and their strengths from the structure factor F = Σ f·exp(−2π² g·U·g)·exp(2πi g·r), summed over the atoms. Here g is the reciprocal vector of length 1/d, r an atom's place, U its tensor of mean square displacements, and f its scattering strength. For X-rays f starts at the atomic number and falls with sin θ/λ, and for neutrons it's a fixed length, which doesn't grow with the atomic number. Both come from standard tables for neutral, natural atoms. The wavelength is set to λ = 1.5406 Å (copper Kα₁) throughout.

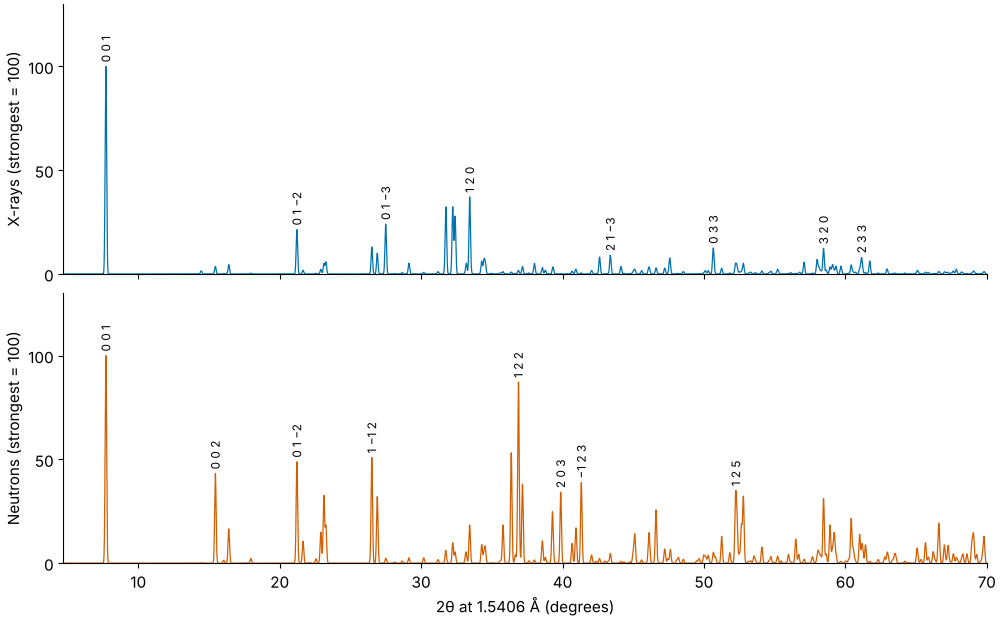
The calculated powder pattern of S21, for X-rays (top) and neutrons (bottom). Lines are given a full width of 0.12°, and some strong peaks are labelled, in the conventional cell of S21, by the reflection that adds the most at their top.

### Polymorph S21

DFT's static cell, in P1, has a = 5.504, b = 6.111 and c = 11.386 Å, with α = 90.0°, β = 89.2° and γ = 90.0°. The thermal strain comes from the learned potential's phonons in twelve strained cells. To first order it is the elastic compliance times Σ E·γ/V, where E is a mode's energy with its zero-point part, γ its Grüneisen tensor and V the volume. At 300 K that gives 0.34%, 0.23% and 0.68% along a, b and c. The cell then has a = 5.523, b = 6.125 and c = 11.462 Å, with α = 90.1°, β = 88.9° and γ = 90.0°, which is 1.2% larger in volume. The fractional coordinates are left as DFT's.

#### Thermal motion

An atom of mass m has U = Σ E·e·e*/(m·ω²), averaged over the mesh's wave vectors and summed over the branches, where E is a mode's energy with its zero-point part and e the atom's part of its eigenvector. These come from the learned potential's harmonic phonons, on a mesh of 10×10×6. A finite mesh misses a little of the longest waves' motion. At 300 K the distinct sites have the following, in Å², with B = 8π²U for the mean.

| Element and Wyckoff letter | x | y | z | Least U | Middle | Greatest | Mean U | B |
| --- | --- | --- | --- | --- | --- | --- | --- | --- |
| O a | 0.4929 | 0.8373 | 0.9157 | 0.0061 | 0.0180 | 0.0210 | 0.0150 | 1.19 |
| O a | 0.9730 | 0.1446 | 0.9147 | 0.0112 | 0.0168 | 0.0261 | 0.0181 | 1.43 |
| O a | 0.3163 | 0.3849 | 0.9420 | 0.0124 | 0.0173 | 0.0338 | 0.0212 | 1.67 |
| O a | 0.9070 | 0.5240 | 0.9545 | 0.0121 | 0.0216 | 0.0393 | 0.0243 | 1.92 |
| O a | 0.9409 | 0.1410 | 0.5303 | 0.0048 | 0.0056 | 0.0197 | 0.0100 | 0.79 |
| O a | 0.4253 | 0.3807 | 0.5105 | 0.0054 | 0.0061 | 0.0119 | 0.0078 | 0.61 |
| O a | 0.1911 | 0.6468 | 0.7369 | 0.0060 | 0.0070 | 0.0098 | 0.0076 | 0.60 |
| O a | 0.7868 | 0.4035 | 0.3201 | 0.0054 | 0.0054 | 0.0125 | 0.0077 | 0.61 |
| O a | 0.6902 | 0.3563 | 0.7340 | 0.0055 | 0.0071 | 0.0106 | 0.0077 | 0.61 |
| O a | 0.2865 | 0.6018 | 0.3217 | 0.0053 | 0.0061 | 0.0120 | 0.0078 | 0.61 |
| O a | 0.4368 | 0.8629 | 0.5271 | 0.0046 | 0.0055 | 0.0164 | 0.0088 | 0.70 |
| O a | 0.9267 | 0.6155 | 0.5126 | 0.0048 | 0.0062 | 0.0121 | 0.0077 | 0.61 |
| O a | 0.7844 | 0.9127 | 0.7108 | 0.0057 | 0.0067 | 0.0108 | 0.0077 | 0.61 |
| O a | 0.2367 | 0.1231 | 0.3051 | 0.0058 | 0.0080 | 0.0189 | 0.0109 | 0.86 |
| O a | 0.7405 | 0.8799 | 0.3104 | 0.0059 | 0.0076 | 0.0185 | 0.0107 | 0.84 |
| O a | 0.2882 | 0.0847 | 0.7102 | 0.0057 | 0.0067 | 0.0108 | 0.0077 | 0.61 |
| O a | 0.5841 | 0.0537 | 0.0804 | 0.0088 | 0.0149 | 0.0273 | 0.0170 | 1.34 |
| O a | 0.2168 | 0.8256 | 0.0773 | 0.0081 | 0.0151 | 0.0268 | 0.0167 | 1.32 |
| S a | 0.4938 | 0.8215 | 0.0558 | 0.0065 | 0.0133 | 0.0141 | 0.0113 | 0.89 |
| S a | 0.0680 | 0.3368 | 0.9975 | 0.0088 | 0.0135 | 0.0250 | 0.0158 | 1.24 |
| Mn a | 0.0798 | 0.8438 | 0.2540 | 0.0065 | 0.0077 | 0.0095 | 0.0079 | 0.62 |
| Mn a | 0.0621 | 0.3386 | 0.7301 | 0.0062 | 0.0071 | 0.0421 | 0.0185 | 1.46 |
| Mn a | 0.5619 | 0.6611 | 0.7501 | 0.0059 | 0.0068 | 0.0284 | 0.0137 | 1.08 |
| Mn a | 0.5843 | 0.1603 | 0.2580 | 0.0062 | 0.0080 | 0.0108 | 0.0083 | 0.66 |
| Mn a | 0.5883 | 0.1752 | 0.8832 | 0.0079 | 0.0121 | 0.0680 | 0.0293 | 2.32 |
| Mn a | 0.0817 | 0.8139 | 0.8910 | 0.0083 | 0.0166 | 0.0342 | 0.0197 | 1.55 |
| Sn a | 0.6015 | 0.6431 | 0.4098 | 0.0038 | 0.0044 | 0.0062 | 0.0048 | 0.38 |
| Sn a | 0.0918 | 0.8565 | 0.6058 | 0.0039 | 0.0043 | 0.0058 | 0.0047 | 0.37 |
| Sn a | 0.5907 | 0.1408 | 0.6041 | 0.0040 | 0.0043 | 0.0072 | 0.0052 | 0.41 |
| Sn a | 0.1024 | 0.3574 | 0.4070 | 0.0038 | 0.0047 | 0.0059 | 0.0048 | 0.38 |

| T (K) | Mean U of O | Mean U of S | Mean U of Mn | Mean U of Sn |
| --- | --- | --- | --- | --- |
| 0 | 0.0036 | 0.0025 | 0.0026 | 0.0010 |
| 100 | 0.0054 | 0.0052 | 0.0060 | 0.0019 |
| 200 | 0.0085 | 0.0093 | 0.0110 | 0.0033 |
| 300 | 0.0119 | 0.0135 | 0.0162 | 0.0049 |
| 400 | 0.0155 | 0.0178 | 0.0215 | 0.0064 |
| 600 | 0.0227 | 0.0265 | 0.0321 | 0.0096 |
| 900 | 0.0337 | 0.0396 | 0.0481 | 0.0143 |

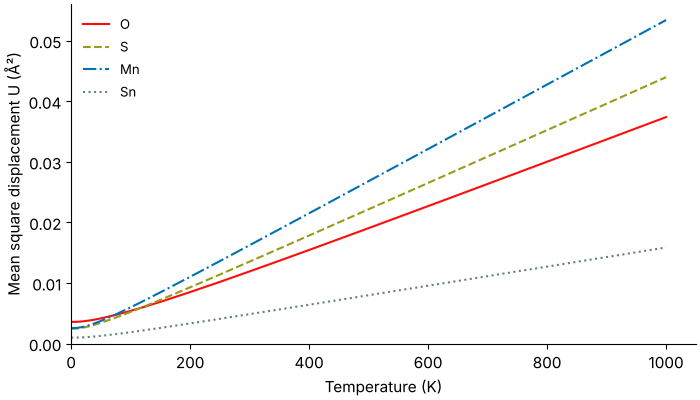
The harmonic mean square displacement along one direction in S21, averaged over directions and over each element's atoms. What remains at 0 K is zero-point motion.

#### The strongest X-ray line, worked through

For 0 0 1, d = 11.4598 Å, so 2θ = 7.71° and sin θ/λ = 0.0436 per Å. Each element's sum is over its atoms in the calculated cell of 30, and holds their phases and thermal factors.

| Element | f (electrons) | Sum, real part | Imaginary part |
| --- | --- | --- | --- |
| O | 7.85 | −0.835 | −1.460 |
| S | 15.60 | 1.937 | 0.327 |
| Mn | 24.44 | 1.312 | −1.283 |
| Sn | 49.18 | −3.255 | −0.137 |

Adding f times each sum gives |F| = 113.4 electrons. The line's strength is |F|² times the number of equivalent reflections, 2, times the Lorentz and polarisation factor (1 + cos²2θ)/(sin²θ·cos θ) = 439.7. Neutrons have the same form without the factor 1 + cos²2θ.

#### Lines

From 2θ = 3.1° to 70°, 223 distinct reflections reach 1% of the strongest for X-rays or for neutrons. These are the 150 strongest. Reflections that overlap are listed apart.

| h k l | d (Å) | 2θ (°) | Equivalents | X-ray F (electrons) | X-ray strength (strongest = 100) | Neutron F (fm) | Neutron strength (strongest = 100) |
| --- | --- | --- | --- | --- | --- | --- | --- |
| 0 0 1 | 11.4598 | 7.71 | 2 | 113.4 | 100.0 | 24.8 | 100.0 |
| 0 0 2 | 5.7299 | 15.45 | 2 | 43.7 | 3.6 | 32.4 | 43.2 |
| 0 1 −1 | 5.4036 | 16.39 | 2 | 29.2 | 1.4 | 15.0 | 8.3 |
| 0 1 1 | 5.3995 | 16.40 | 2 | 42.8 | 3.1 | 15.1 | 8.4 |
| 1 0 −1 | 4.9358 | 17.96 | 2 | 16.5 | 0.4 | 8.6 | 2.2 |
| 0 1 −2 | 4.1861 | 21.21 | 2 | 105.8 | 11.1 | 33.9 | 25.4 |
| 0 1 2 | 4.1823 | 21.23 | 2 | 103.7 | 10.7 | 33.2 | 24.3 |
| 1 −1 0 | 4.1017 | 21.65 | 2 | 41.3 | 1.6 | 16.2 | 5.6 |
| 1 1 0 | 4.1004 | 21.66 | 2 | 12.4 | 0.1 | 15.3 | 5.0 |
| 1 1 1 | 3.8782 | 22.91 | 2 | 43.9 | 1.6 | 26.5 | 13.4 |
| 1 1 −1 | 3.8433 | 23.12 | 2 | 38.8 | 1.2 | 24.2 | 10.9 |
| −1 1 1 | 3.8429 | 23.13 | 2 | 67.5 | 3.8 | 33.8 | 21.4 |
| 0 0 3 | 3.8199 | 23.27 | 2 | 84.2 | 5.8 | 30.9 | 17.6 |
| 1 −1 2 | 3.3600 | 26.51 | 2 | 119.8 | 8.9 | 50.3 | 36.4 |
| 1 1 2 | 3.3572 | 26.53 | 2 | 83.6 | 4.3 | 32.8 | 15.4 |
| 1 1 −2 | 3.3122 | 26.90 | 2 | 100.8 | 6.1 | 38.1 | 20.3 |
| −1 1 2 | 3.3110 | 26.91 | 2 | 80.0 | 3.9 | 29.1 | 11.8 |
| 0 1 −3 | 3.2425 | 27.49 | 2 | 157.6 | 14.3 | 6.0 | 0.5 |
| 0 1 3 | 3.2398 | 27.51 | 2 | 133.8 | 10.3 | 11.9 | 1.9 |
| 0 2 0 | 3.0623 | 29.14 | 2 | 100.9 | 5.2 | 14.6 | 2.6 |
| 1 −1 3 | 2.8173 | 31.74 | 2 | 179.9 | 13.7 | 22.1 | 5.0 |
| 1 1 3 | 2.8151 | 31.76 | 2 | 214.8 | 19.5 | 11.1 | 1.3 |
| 1 1 −3 | 2.7753 | 32.23 | 2 | 191.2 | 15.0 | 22.4 | 5.0 |
| −1 1 3 | 2.7741 | 32.24 | 2 | 207.3 | 17.6 | 22.4 | 5.0 |
| 2 0 0 | 2.7608 | 32.40 | 2 | 261.4 | 27.7 | 23.3 | 5.3 |
| 0 2 2 | 2.6997 | 33.16 | 2 | 12.9 | 0.1 | 18.3 | 3.1 |
| 2 0 1 | 2.6964 | 33.20 | 2 | 113.0 | 4.9 | 14.9 | 2.1 |
| 1 −2 0 | 2.6784 | 33.43 | 2 | 211.0 | 16.9 | 38.9 | 14.0 |
| 1 2 0 | 2.6776 | 33.44 | 2 | 230.1 | 20.0 | 21.8 | 4.4 |
| 1 −2 1 | 2.6142 | 34.27 | 2 | 100.8 | 3.6 | 22.4 | 4.5 |
| 1 2 1 | 2.6126 | 34.30 | 2 | 85.5 | 2.6 | 22.8 | 4.6 |
| 1 2 −1 | 2.6023 | 34.44 | 2 | 82.5 | 2.4 | 14.4 | 1.8 |
| −1 2 1 | 2.6020 | 34.44 | 2 | 101.8 | 3.7 | 17.4 | 2.7 |
| 0 1 −4 | 2.5960 | 34.52 | 2 | 88.0 | 2.7 | 21.5 | 4.1 |
| 0 1 4 | 2.5941 | 34.55 | 2 | 86.6 | 2.6 | 20.1 | 3.5 |
| 2 0 2 | 2.5069 | 35.79 | 2 | 58.2 | 1.1 | 47.3 | 18.3 |
| 2 0 −2 | 2.4679 | 36.37 | 2 | 28.0 | 0.2 | 81.6 | 53.0 |
| 2 1 −1 | 2.4489 | 36.67 | 2 | 19.3 | 0.1 | 19.5 | 3.0 |
| 1 −2 2 | 2.4362 | 36.86 | 2 | 56.5 | 1.0 | 74.5 | 43.0 |
| 1 2 2 | 2.4341 | 36.90 | 2 | 51.9 | 0.8 | 79.4 | 48.8 |
| 1 2 −2 | 2.4176 | 37.16 | 2 | 72.4 | 1.6 | 49.4 | 18.6 |
| −1 2 2 | 2.4166 | 37.17 | 2 | 82.1 | 2.0 | 50.9 | 19.8 |
| 1 −1 4 | 2.3660 | 38.00 | 2 | 100.6 | 2.9 | 13.1 | 1.3 |
| 1 1 4 | 2.3644 | 38.03 | 2 | 90.8 | 2.4 | 6.3 | 0.3 |
| 1 1 −4 | 2.3329 | 38.56 | 2 | 75.3 | 1.6 | 23.4 | 3.9 |
| −1 1 4 | 2.3318 | 38.58 | 2 | 75.7 | 1.6 | 31.2 | 7.0 |
| 0 0 5 | 2.2920 | 39.28 | 2 | 50.2 | 0.7 | 54.2 | 20.3 |
| 2 1 −2 | 2.2891 | 39.33 | 2 | 75.1 | 1.5 | 26.2 | 4.7 |
| 2 0 3 | 2.2592 | 39.87 | 2 | 20.1 | 0.1 | 71.3 | 34.2 |
| 2 0 −3 | 2.2166 | 40.67 | 2 | 74.4 | 1.4 | 38.3 | 9.5 |
| 1 −2 3 | 2.2039 | 40.91 | 2 | 67.4 | 1.1 | 27.7 | 4.9 |
| 1 2 3 | 2.2018 | 40.96 | 2 | 75.2 | 1.4 | 45.2 | 13.1 |
| 1 2 −3 | 2.1835 | 41.32 | 2 | 39.3 | 0.4 | 56.1 | 19.9 |
| −1 2 3 | 2.1822 | 41.34 | 2 | 24.8 | 0.1 | 56.3 | 20.0 |
| 0 1 −5 | 2.1472 | 42.05 | 2 | 61.6 | 0.9 | 21.6 | 2.9 |
| 2 −1 3 | 2.1201 | 42.61 | 2 | 148.0 | 4.9 | 18.6 | 2.1 |
| 2 1 3 | 2.1190 | 42.63 | 2 | 126.0 | 3.5 | 6.5 | 0.3 |
| 2 1 −3 | 2.0845 | 43.37 | 2 | 155.7 | 5.2 | 16.3 | 1.5 |
| −2 1 3 | 2.0841 | 43.38 | 2 | 135.1 | 3.9 | 23.5 | 3.2 |
| 0 3 1 | 2.0095 | 45.08 | 2 | 42.6 | 0.4 | 23.4 | 3.0 |
| 2 0 4 | 2.0082 | 45.11 | 2 | 94.7 | 1.7 | 45.2 | 11.0 |
| 2 0 −4 | 1.9684 | 46.08 | 2 | 85.5 | 1.4 | 26.9 | 3.8 |
| 1 −2 4 | 1.9669 | 46.11 | 2 | 89.2 | 1.5 | 43.5 | 9.8 |
| 1 2 4 | 1.9650 | 46.16 | 2 | 84.7 | 1.3 | 24.3 | 3.1 |
| 1 2 −4 | 1.9476 | 46.60 | 2 | 88.5 | 1.4 | 58.6 | 17.6 |
| −1 2 4 | 1.9463 | 46.63 | 2 | 95.5 | 1.6 | 42.3 | 9.1 |
| 0 3 −2 | 1.9236 | 47.21 | 2 | 94.0 | 1.6 | 27.8 | 3.9 |
| 0 3 2 | 1.9225 | 47.24 | 2 | 79.6 | 1.1 | 23.2 | 2.7 |
| 0 0 6 | 1.9100 | 47.57 | 2 | 185.2 | 5.9 | 8.1 | 0.3 |
| 2 1 4 | 1.9077 | 47.63 | 2 | 87.5 | 1.3 | 32.8 | 5.3 |
| −1 3 1 | 1.8864 | 48.20 | 2 | 17.1 | 0.0 | 20.9 | 2.1 |
| 1 3 2 | 1.8193 | 50.10 | 2 | 83.9 | 1.1 | 22.5 | 2.3 |
| 1 3 −2 | 1.8126 | 50.30 | 2 | 73.4 | 0.8 | 25.5 | 2.9 |
| 0 3 −3 | 1.8012 | 50.64 | 2 | 209.6 | 6.6 | 21.9 | 2.1 |
| 0 3 3 | 1.7998 | 50.68 | 2 | 215.8 | 7.0 | 28.0 | 3.5 |
| 2 0 5 | 1.7811 | 51.25 | 2 | 136.3 | 2.7 | 54.4 | 12.9 |
| 3 −1 0 | 1.7628 | 51.82 | 2 | 46.6 | 0.3 | 22.5 | 2.2 |
| 1 −2 5 | 1.7505 | 52.21 | 2 | 136.6 | 2.6 | 63.7 | 17.2 |
| 1 2 5 | 1.7489 | 52.26 | 2 | 138.1 | 2.7 | 67.6 | 19.3 |
| 2 0 −5 | 1.7464 | 52.35 | 2 | 128.7 | 2.3 | 60.5 | 15.4 |
| 1 −1 6 | 1.7418 | 52.49 | 2 | 57.3 | 0.5 | 26.1 | 2.8 |
| −3 1 1 | 1.7373 | 52.64 | 2 | 59.9 | 0.5 | 40.7 | 6.9 |
| 3 1 −1 | 1.7371 | 52.65 | 2 | 61.3 | 0.5 | 50.1 | 10.5 |
| 1 2 −5 | 1.7336 | 52.76 | 2 | 140.8 | 2.7 | 55.9 | 13.0 |
| −1 2 5 | 1.7324 | 52.80 | 2 | 143.4 | 2.8 | 71.1 | 21.0 |
| 3 −1 2 | 1.6942 | 54.09 | 2 | 80.5 | 0.8 | 32.8 | 4.3 |
| 3 1 2 | 1.6936 | 54.11 | 2 | 71.1 | 0.7 | 30.1 | 3.6 |
| 2 3 0 | 1.6412 | 55.98 | 2 | 30.1 | 0.1 | 24.8 | 2.3 |
| 2 −3 1 | 1.6280 | 56.48 | 2 | 37.3 | 0.2 | 42.8 | 6.8 |
| 2 3 1 | 1.6272 | 56.51 | 2 | 35.5 | 0.1 | 37.6 | 5.3 |
| −2 3 1 | 1.6223 | 56.70 | 2 | 29.6 | 0.1 | 25.6 | 2.4 |
| 3 −1 3 | 1.6126 | 57.07 | 2 | 153.5 | 2.7 | 13.8 | 0.7 |
| 3 1 3 | 1.6120 | 57.09 | 2 | 166.3 | 3.2 | 18.7 | 1.3 |
| 3 1 −3 | 1.5890 | 58.00 | 2 | 172.7 | 3.3 | 15.1 | 0.8 |
| −3 1 3 | 1.5889 | 58.00 | 2 | 174.5 | 3.4 | 19.2 | 1.3 |
| 1 3 −4 | 1.5874 | 58.06 | 2 | 57.0 | 0.4 | 28.0 | 2.8 |
| 2 0 6 | 1.5857 | 58.13 | 2 | 159.7 | 2.8 | 23.9 | 2.0 |
| 2 −3 2 | 1.5835 | 58.21 | 2 | 70.9 | 0.5 | 25.2 | 2.3 |
| 3 −2 0 | 1.5778 | 58.45 | 2 | 237.0 | 6.1 | 64.2 | 14.6 |
| 3 2 0 | 1.5773 | 58.47 | 2 | 242.3 | 6.4 | 68.7 | 16.7 |
| −2 3 2 | 1.5730 | 58.64 | 2 | 90.5 | 0.9 | 25.9 | 2.4 |
| 3 −2 1 | 1.5668 | 58.90 | 2 | 126.1 | 1.7 | 54.9 | 10.6 |
| 3 2 1 | 1.5661 | 58.93 | 2 | 127.4 | 1.7 | 49.1 | 8.4 |
| 1 −2 6 | 1.5629 | 59.06 | 2 | 155.4 | 2.6 | 32.4 | 3.6 |
| 1 2 6 | 1.5615 | 59.12 | 2 | 157.6 | 2.6 | 34.9 | 4.2 |
| −3 2 1 | 1.5593 | 59.21 | 2 | 84.5 | 0.8 | 47.2 | 7.7 |
| 3 2 −1 | 1.5591 | 59.22 | 2 | 73.7 | 0.6 | 41.9 | 6.1 |
| 2 0 −6 | 1.5562 | 59.34 | 2 | 186.3 | 3.6 | 34.8 | 4.2 |
| 1 2 −6 | 1.5484 | 59.67 | 2 | 146.3 | 2.2 | 15.7 | 0.8 |
| 0 4 0 | 1.5311 | 60.41 | 2 | 205.6 | 4.3 | 79.8 | 21.4 |
| 1 1 7 | 1.5279 | 60.55 | 2 | 72.0 | 0.5 | 29.4 | 2.9 |
| 0 4 −1 | 1.5178 | 61.00 | 2 | 105.0 | 1.1 | 43.7 | 6.3 |
| 0 4 1 | 1.5175 | 61.01 | 2 | 105.3 | 1.1 | 40.6 | 5.5 |
| 2 −3 3 | 1.5153 | 61.11 | 2 | 179.4 | 3.2 | 9.1 | 0.3 |
| 2 3 3 | 1.5141 | 61.16 | 2 | 181.3 | 3.2 | 12.1 | 0.5 |
| 3 1 4 | 1.5140 | 61.16 | 2 | 89.5 | 0.8 | 27.5 | 2.5 |
| 1 1 −7 | 1.5130 | 61.21 | 2 | 84.0 | 0.7 | 26.1 | 2.3 |
| −1 1 7 | 1.5124 | 61.24 | 2 | 71.6 | 0.5 | 33.2 | 3.6 |
| 2 1 −6 | 1.5085 | 61.41 | 2 | 78.0 | 0.6 | 39.1 | 5.0 |
| −2 1 6 | 1.5081 | 61.43 | 2 | 46.6 | 0.2 | 34.9 | 4.0 |
| 2 3 −3 | 1.5019 | 61.71 | 2 | 182.5 | 3.2 | 11.5 | 0.4 |
| −2 3 3 | 1.5015 | 61.73 | 2 | 181.7 | 3.2 | 12.4 | 0.5 |
| 0 4 2 | 1.4789 | 62.78 | 2 | 29.4 | 0.1 | 30.1 | 2.9 |
| 1 4 0 | 1.4753 | 62.95 | 2 | 108.3 | 1.1 | 31.1 | 3.1 |
| 1 3 5 | 1.4738 | 63.02 | 2 | 23.8 | 0.1 | 28.2 | 2.5 |
| 1 4 1 | 1.4641 | 63.49 | 2 | 49.5 | 0.2 | 28.0 | 2.5 |
| 0 0 8 | 1.4325 | 65.06 | 2 | 72.9 | 0.5 | 35.2 | 3.7 |
| 2 −3 4 | 1.4323 | 65.07 | 2 | 92.6 | 0.7 | 31.2 | 2.9 |
| 2 0 7 | 1.4207 | 65.67 | 2 | 82.5 | 0.6 | 48.8 | 7.1 |
| −2 3 4 | 1.4167 | 65.87 | 2 | 74.6 | 0.5 | 27.6 | 2.3 |
| 3 −1 5 | 1.4106 | 66.19 | 2 | 28.8 | 0.1 | 31.6 | 2.9 |
| 3 1 5 | 1.4101 | 66.22 | 2 | 22.4 | 0.0 | 29.7 | 2.6 |
| 1 −2 7 | 1.4034 | 66.58 | 2 | 98.5 | 0.8 | 65.6 | 12.6 |
| 1 2 7 | 1.4023 | 66.64 | 2 | 86.4 | 0.6 | 59.4 | 10.3 |
| 2 0 −7 | 1.3959 | 66.98 | 2 | 68.5 | 0.4 | 45.6 | 6.0 |
| 1 2 −7 | 1.3912 | 67.24 | 2 | 60.0 | 0.3 | 39.9 | 4.6 |
| −1 2 7 | 1.3904 | 67.29 | 2 | 59.7 | 0.3 | 40.8 | 4.8 |
| 2 1 7 | 1.3837 | 67.66 | 2 | 70.6 | 0.4 | 28.6 | 2.3 |
| 4 0 0 | 1.3804 | 67.84 | 2 | 170.2 | 2.3 | 27.3 | 2.1 |
| 3 2 −4 | 1.3721 | 68.31 | 2 | 51.2 | 0.2 | 30.7 | 2.7 |
| 4 0 −1 | 1.3673 | 68.58 | 2 | 61.1 | 0.3 | 32.0 | 2.9 |
| 2 1 −7 | 1.3612 | 68.93 | 2 | 41.9 | 0.1 | 39.9 | 4.4 |
| −2 1 7 | 1.3609 | 68.95 | 2 | 78.6 | 0.5 | 36.7 | 3.8 |
| 3 3 1 | 1.3594 | 69.03 | 2 | 29.5 | 0.1 | 40.8 | 4.6 |
| 1 −1 8 | 1.3589 | 69.06 | 2 | 99.3 | 0.7 | 46.0 | 5.9 |
| 1 1 8 | 1.3584 | 69.09 | 2 | 86.5 | 0.6 | 38.0 | 4.0 |
| 4 0 2 | 1.3482 | 69.69 | 2 | 21.6 | 0.0 | 32.4 | 2.9 |
| 4 −1 0 | 1.3467 | 69.78 | 2 | 30.0 | 0.1 | 33.5 | 3.1 |
| 1 1 −8 | 1.3464 | 69.80 | 2 | 93.8 | 0.6 | 42.8 | 5.0 |
| −1 1 8 | 1.3459 | 69.83 | 2 | 82.1 | 0.5 | 41.6 | 4.7 |

### Limits

As a test, six supercells were drawn from the harmonic phonons' own distribution of displacements, with zero-point motion. This is the rms force that the harmonic constants miss in them, as a share of the whole, at the first of 100, 300 and 600 K where it passes 40%. The test's supercell is smaller than the phonons', and has harmonic constants of its own. A large share need not shift an element's mean frequency much.

| T (K) | All atoms of S21 | O | S | Mn | Sn |
| --- | --- | --- | --- | --- | --- |
| 300 | 32% | 31% | 26% | 51% | 25% |
| 600 | 54% | 53% | 39% | 77% | 31% |

Texture, absorption, anomalous scattering and diffuse scattering are left out. The neutron pattern is the nuclei's alone, with no magnetic lines. In S21 54% of the rms force at 600 K isn't harmonic, so its values at that temperature and above are rough. For Mn in S21 51% of the rms force isn't harmonic at 300 K, so that element's motion is rough from there. No separate long-range electric term is added to the phonons, so the splitting of longitudinal from transverse optical modes is missing at Γ and rough near it. Fluorescence from Mn would raise the background at this wavelength (copper Kα₁).

## Local structure and the atoms' vibrations of polymorph S21

The phonons here are calculated in the learned interatomic potential that was used for the structure search.

Total scattering and X-ray absorption fine structure see distances between atoms, blurred by vibration. Neighbours tend to move together, so the blur is less than their separate motions would give. For two atoms joined by the unit vector d, the mean square relative displacement is σ² = d·U₁·d + d·U₂·d − 2⟨(d·u₁)(d·u₂)⟩, where U is an atom's own mean square displacement and the last term is summed over all the phonons with their phases.

### Polymorph S21

The phonons are the learned potential's, from a supercell of 3240 atoms and a mesh of 10×10×6 wave vectors. Distances are those of its static structure, with no thermal expansion.

#### Near contacts

Each row is a set of contacts that symmetry makes equal, in the first shell of its two elements. Two elements are listed if their shortest distance is within 1.25 times the larger of their nearest-neighbour distances. A shell ends at the widest gap in their distances that begins within 1.35 times the shortest. σ² is in Å². The last column is the share of the two atoms' separate motion at 300 K that their moving together removes.

| Pair | Length (Å) | In the primitive cell | σ² at 20 K | σ² at 100 K | σ² at 200 K | σ² at 300 K | σ² at 450 K | σ² at 600 K | Correlation |
| --- | --- | --- | --- | --- | --- | --- | --- | --- | --- |
| S–O | 1.521 | 1 | 0.0016 | 0.0017 | 0.0017 | 0.0017 | 0.0019 | 0.0022 | 94% |
| S–O | 1.525 | 1 | 0.0017 | 0.0017 | 0.0017 | 0.0018 | 0.0020 | 0.0023 | 94% |
| S–O | 1.526 | 1 | 0.0017 | 0.0017 | 0.0018 | 0.0018 | 0.0020 | 0.0023 | 96% |
| S–O | 1.535 | 1 | 0.0017 | 0.0017 | 0.0018 | 0.0018 | 0.0020 | 0.0023 | 93% |
| S–O | 1.584 | 1 | 0.0020 | 0.0020 | 0.0020 | 0.0022 | 0.0025 | 0.0029 | 84% |
| S–O | 1.585 | 1 | 0.0020 | 0.0020 | 0.0021 | 0.0022 | 0.0025 | 0.0030 | 91% |
| Mn–O | 1.986 | 1 | 0.0026 | 0.0027 | 0.0029 | 0.0034 | 0.0043 | 0.0053 | 74% |
| Mn–O | 1.996 | 1 | 0.0027 | 0.0028 | 0.0030 | 0.0035 | 0.0045 | 0.0057 | 77% |
| Mn–O | 1.999 | 1 | 0.0027 | 0.0028 | 0.0031 | 0.0037 | 0.0047 | 0.0059 | 76% |
| Mn–O | 2.001 | 1 | 0.0027 | 0.0028 | 0.0031 | 0.0036 | 0.0046 | 0.0058 | 71% |
| Mn–O | 2.008 | 1 | 0.0027 | 0.0028 | 0.0032 | 0.0038 | 0.0049 | 0.0061 | 77% |
| Mn–O | 2.010 | 1 | 0.0027 | 0.0028 | 0.0031 | 0.0036 | 0.0047 | 0.0058 | 70% |
| Mn–O | 2.011 | 1 | 0.0028 | 0.0029 | 0.0032 | 0.0038 | 0.0049 | 0.0062 | 72% |
| Mn–O | 2.016 | 1 | 0.0028 | 0.0028 | 0.0032 | 0.0038 | 0.0049 | 0.0061 | 72% |
| Mn–O | 2.020 | 1 | 0.0028 | 0.0029 | 0.0033 | 0.0040 | 0.0052 | 0.0065 | 70% |
| Mn–O | 2.032 | 1 | 0.0028 | 0.0029 | 0.0033 | 0.0040 | 0.0052 | 0.0065 | 72% |
| Mn–O | 2.043 | 1 | 0.0030 | 0.0031 | 0.0034 | 0.0041 | 0.0054 | 0.0067 | 70% |
| Mn–O | 2.044 | 1 | 0.0030 | 0.0031 | 0.0035 | 0.0042 | 0.0055 | 0.0070 | 72% |
| Mn–O | 2.079 | 1 | 0.0032 | 0.0034 | 0.0042 | 0.0053 | 0.0071 | 0.0091 | 84% |
| Mn–O | 2.097 | 1 | 0.0034 | 0.0035 | 0.0041 | 0.0050 | 0.0067 | 0.0086 | 74% |
| Mn–O | 2.108 | 1 | 0.0036 | 0.0037 | 0.0044 | 0.0055 | 0.0073 | 0.0094 | 70% |
| Mn–O | 2.126 | 1 | 0.0035 | 0.0039 | 0.0051 | 0.0066 | 0.0091 | 0.0117 | 85% |
| Mn–O | 2.143 | 1 | 0.0036 | 0.0038 | 0.0047 | 0.0060 | 0.0082 | 0.0106 | 66% |
| Mn–O | 2.149 | 1 | 0.0041 | 0.0046 | 0.0060 | 0.0079 | 0.0111 | 0.0144 | 88% |
| Mn–O | 2.158 | 1 | 0.0038 | 0.0041 | 0.0053 | 0.0068 | 0.0094 | 0.0122 | 83% |
| Mn–O | 2.163 | 1 | 0.0037 | 0.0040 | 0.0051 | 0.0066 | 0.0091 | 0.0118 | 60% |
| Mn–O | 2.170 | 1 | 0.0040 | 0.0047 | 0.0063 | 0.0083 | 0.0116 | 0.0150 | 82% |
| Mn–O | 2.237 | 1 | 0.0046 | 0.0068 | 0.0109 | 0.0154 | 0.0223 | 0.0293 | 48% |
| Mn–O | 2.258 | 1 | 0.0050 | 0.0063 | 0.0094 | 0.0129 | 0.0185 | 0.0242 | 56% |
| Mn–O | 2.274 | 1 | 0.0055 | 0.0064 | 0.0092 | 0.0125 | 0.0179 | 0.0235 | 65% |
| Mn–O | 2.383 | 1 | 0.0065 | 0.0113 | 0.0191 | 0.0275 | 0.0404 | 0.0535 | 13% |
| Mn–O | 2.471 | 1 | 0.0092 | 0.0174 | 0.0310 | 0.0452 | 0.0669 | 0.0888 | 16% |
| Sn–O | 1.964 | 1 | 0.0019 | 0.0019 | 0.0020 | 0.0022 | 0.0026 | 0.0032 | 80% |
| Sn–O | 1.971 | 1 | 0.0019 | 0.0019 | 0.0020 | 0.0022 | 0.0027 | 0.0033 | 80% |
| Sn–O | 2.018 | 1 | 0.0021 | 0.0022 | 0.0023 | 0.0027 | 0.0033 | 0.0041 | 74% |
| Sn–O | 2.019 | 1 | 0.0021 | 0.0022 | 0.0023 | 0.0027 | 0.0033 | 0.0041 | 74% |
| Sn–O | 2.026 | 1 | 0.0022 | 0.0022 | 0.0025 | 0.0029 | 0.0036 | 0.0045 | 72% |
| Sn–O | 2.026 | 1 | 0.0022 | 0.0022 | 0.0024 | 0.0027 | 0.0034 | 0.0042 | 73% |
| Sn–O | 2.026 | 1 | 0.0022 | 0.0022 | 0.0024 | 0.0028 | 0.0035 | 0.0044 | 69% |
| Sn–O | 2.033 | 1 | 0.0022 | 0.0023 | 0.0024 | 0.0028 | 0.0035 | 0.0043 | 71% |
| Sn–O | 2.034 | 1 | 0.0022 | 0.0023 | 0.0025 | 0.0029 | 0.0036 | 0.0045 | 76% |
| Sn–O | 2.048 | 1 | 0.0023 | 0.0024 | 0.0026 | 0.0030 | 0.0038 | 0.0048 | 75% |
| Sn–O | 2.054 | 1 | 0.0024 | 0.0025 | 0.0028 | 0.0033 | 0.0042 | 0.0053 | 73% |
| Sn–O | 2.070 | 1 | 0.0025 | 0.0026 | 0.0030 | 0.0037 | 0.0048 | 0.0061 | 66% |
| Sn–O | 2.084 | 1 | 0.0023 | 0.0024 | 0.0028 | 0.0033 | 0.0043 | 0.0054 | 63% |
| Sn–O | 2.089 | 1 | 0.0025 | 0.0028 | 0.0034 | 0.0041 | 0.0055 | 0.0070 | 58% |
| Sn–O | 2.093 | 1 | 0.0025 | 0.0026 | 0.0030 | 0.0037 | 0.0048 | 0.0061 | 62% |
| Sn–O | 2.094 | 1 | 0.0025 | 0.0026 | 0.0030 | 0.0036 | 0.0047 | 0.0059 | 63% |
| Sn–O | 2.100 | 1 | 0.0024 | 0.0025 | 0.0029 | 0.0036 | 0.0047 | 0.0059 | 63% |
| Sn–O | 2.111 | 1 | 0.0026 | 0.0028 | 0.0033 | 0.0040 | 0.0053 | 0.0068 | 61% |
| Sn–O | 2.111 | 1 | 0.0029 | 0.0031 | 0.0038 | 0.0047 | 0.0064 | 0.0082 | 59% |
| Sn–O | 2.120 | 1 | 0.0030 | 0.0033 | 0.0040 | 0.0051 | 0.0069 | 0.0088 | 60% |
| Sn–O | 2.150 | 1 | 0.0029 | 0.0031 | 0.0037 | 0.0046 | 0.0062 | 0.0080 | 57% |
| Sn–O | 2.153 | 1 | 0.0029 | 0.0031 | 0.0037 | 0.0047 | 0.0063 | 0.0081 | 57% |
| Sn–O | 2.181 | 1 | 0.0031 | 0.0034 | 0.0042 | 0.0053 | 0.0073 | 0.0094 | 53% |
| Sn–O | 2.188 | 1 | 0.0031 | 0.0034 | 0.0043 | 0.0055 | 0.0075 | 0.0097 | 49% |

Where a shell is narrow, a measurement sees its thermal σ² and the static variance of its lengths added together. By kind, and split at any gap of over 0.2 Å, these are:

| Pair | Contacts in the primitive cell | Mean length (Å) | Static variance (Å²) | Thermal σ² at 20 K (Å²) | At 300 K | Range of lengths (Å) | Range of σ² at 300 K |
| --- | --- | --- | --- | --- | --- | --- | --- |
| S–O | 6 | 1.546 | 0.0008 | 0.0018 | 0.0019 | 1.521 to 1.585 | 0.0017 to 0.0022 |
| Mn–O | 26 | 2.115 | 0.0153 | 0.0037 | 0.0083 | 1.986 to 2.471 | 0.0034 to 0.0452 |
| Sn–O | 24 | 2.073 | 0.0035 | 0.0025 | 0.0036 | 1.964 to 2.188 | 0.0022 to 0.0055 |

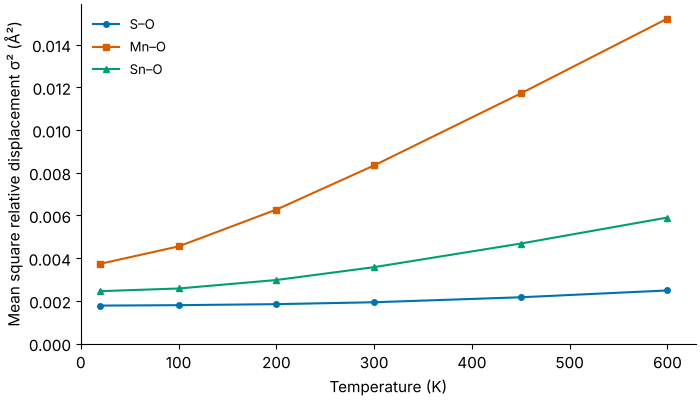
The mean σ² of each kind of near contact in S21. A stiff bond has a small value that rises slowly.

#### Pair distribution

Every pair within 13.5 Å adds a Gaussian of variance σ² at its distance. With ρᵢⱼ(r) the pairs of two elements per Å and per atom, each counted from both of its atoms, ρ the atoms per Å³ and w an element's weight, G(r) = Σ wᵢ·wⱼ·ρᵢⱼ(r)/(⟨w⟩²·r) − 4πr·ρ. Here ρ = 1/12.778. For X-rays w is taken as the atomic number, and for neutrons it is the natural element's scattering length in pymatgen's table. That length is negative for Mn, whose pairs with the other elements give negative peaks. At 300 K, in 1/Å²:

| r (Å) | X-rays | neutrons |
| --- | --- | --- |
| 1.20 | −1.18 | −1.18 |
| 1.30 | −1.28 | −1.28 |
| 1.40 | −1.37 | −1.35 |
| 1.50 | −0.84 | 0.30 |
| 1.60 | −1.14 | −0.37 |
| 1.70 | −1.66 | −1.64 |
| 1.80 | −1.76 | −1.78 |
| 1.90 | −1.04 | −1.86 |
| 2.00 | 3.81 | 1.15 |
| 2.10 | 3.62 | 2.40 |
| 2.20 | 0.09 | −1.37 |
| 2.30 | −1.57 | −1.80 |
| 2.40 | −1.91 | −0.69 |
| 2.50 | −2.15 | −1.87 |
| 2.60 | −2.18 | −1.49 |
| 2.70 | −2.15 | −0.81 |
| 2.80 | −1.92 | 1.00 |
| 2.90 | −1.39 | 3.77 |
| 3.00 | −0.99 | 4.35 |
| 3.10 | −0.30 | 2.44 |
| 3.20 | 3.85 | 1.79 |
| 3.30 | 4.54 | −0.10 |
| 3.40 | 2.28 | −2.48 |
| 3.50 | 1.60 | −2.92 |
| 3.60 | 1.34 | −2.23 |
| 3.70 | 3.51 | 0.40 |
| 3.80 | 5.58 | 2.33 |
| 3.90 | 1.13 | 1.15 |
| 4.00 | −0.83 | 0.68 |
| 4.10 | −1.57 | 0.78 |
| 4.20 | −2.01 | −1.12 |
| 4.30 | −2.03 | −2.87 |
| 4.40 | −1.94 | −3.27 |
| 4.50 | −1.81 | −2.82 |
| 4.60 | −1.42 | −1.71 |
| 4.70 | −0.70 | −0.50 |
| 4.80 | −0.02 | 1.13 |
| 4.90 | 0.26 | 2.50 |
| 5.00 | 0.36 | 2.49 |
| 5.10 | 0.87 | 1.63 |
| 5.20 | 0.48 | 1.37 |
| 5.30 | −0.99 | 1.71 |
| 5.40 | −0.60 | 2.51 |
| 5.50 | 0.58 | 3.05 |
| 5.60 | −0.58 | 2.29 |
| 5.70 | −1.22 | 1.13 |
| 5.80 | −0.80 | −0.27 |
| 5.90 | 0.48 | −0.67 |
| 6.00 | 0.98 | 0.02 |
| 6.10 | 0.96 | 0.02 |
| 6.20 | 0.16 | −1.96 |
| 6.30 | 0.49 | −3.52 |
| 6.40 | 1.50 | −3.74 |
| 6.50 | 2.13 | −2.95 |
| 6.60 | 3.73 | −0.90 |
| 6.70 | 3.75 | 0.55 |
| 6.80 | 0.30 | −0.31 |
| 6.90 | −1.67 | −1.24 |
| 7.00 | −2.12 | −1.23 |
| 7.10 | −2.00 | −0.98 |
| 7.20 | −1.88 | −0.67 |
| 7.30 | −1.70 | 0.53 |
| 7.40 | −1.60 | 1.74 |
| 7.50 | −1.75 | 2.22 |
| 7.60 | −2.03 | 2.11 |
| 7.70 | −2.28 | 1.28 |
| 7.80 | −2.15 | 0.22 |
| 7.90 | −1.66 | −0.67 |
| 8.00 | −0.96 | −0.75 |

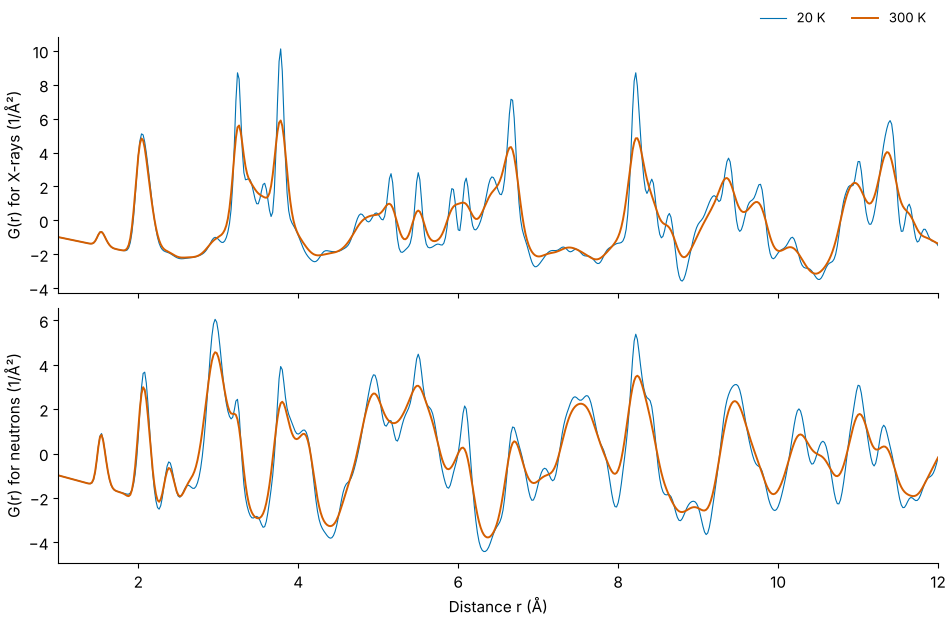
The reduced pair distribution function of S21 at 20 and 300 K, weighted for X-rays and for neutrons. The peaks' widths come from harmonic vibration alone, with no instrument's blur.

#### Kinetic energies and isotopes

An atom's kinetic energy K is half of its share of every mode's energy, and its mean force constant is its mass times its mean square angular frequency. K exceeds the classical 3kT/2 by an amount that, when hot, goes as the force constant over the mass, so among one element's sites the stiffest draws the heavy isotopes most. Modes too soft to count elsewhere are given their classical energy here. For a nominal isotope one unit heavier than the element's mean mass m, whether or not it has one, ln β = (K/kT − 3/2)/(m + 1), to first order in the mass. For the first site below at 300 K that is (56.241/25.852 − 1.5)/(16.00 + 1) = 39.74×10⁻³. Between two phases at equilibrium the difference of their 1000 ln β is the vibrational part of the fractionation, per thousand. In the heaviest elements the nucleus's size matters more.

| Element | Atoms | Nearest neighbour (Å) | K at 20 K (meV) | K at 300 K | K at 600 K | Force constant (N/m) | 1000 ln β at 300 K | At 600 K |
| --- | --- | --- | --- | --- | --- | --- | --- | --- |
| O | 1 | 1.584 | 42.558 | 56.241 | 87.375 | 261 | 39.74 | 11.17 |
| O | 1 | 1.585 | 42.668 | 56.375 | 87.421 | 262 | 40.04 | 11.22 |
| O | 1 | 1.521 | 41.972 | 57.663 | 88.566 | 299 | 42.97 | 12.53 |
| O | 1 | 1.526 | 41.856 | 57.060 | 88.131 | 286 | 41.60 | 12.03 |
| O | 1 | 2.089 | 40.631 | 53.629 | 85.594 | 210 | 33.79 | 9.15 |
| O | 1 | 2.026 | 39.638 | 52.834 | 85.147 | 198 | 31.98 | 8.64 |
| O | 1 | 2.016 | 44.483 | 55.474 | 86.561 | 235 | 37.99 | 10.25 |
| O | 1 | 2.010 | 43.961 | 55.778 | 86.820 | 243 | 38.68 | 10.54 |
| O | 1 | 2.001 | 44.411 | 55.375 | 86.500 | 233 | 37.77 | 10.18 |
| O | 1 | 2.019 | 43.896 | 55.710 | 86.778 | 242 | 38.53 | 10.49 |
| O | 1 | 2.084 | 41.078 | 53.949 | 85.784 | 215 | 34.52 | 9.36 |
| O | 1 | 2.026 | 39.450 | 52.697 | 85.067 | 196 | 31.67 | 8.55 |
| O | 1 | 2.020 | 41.373 | 53.626 | 85.544 | 208 | 33.79 | 9.09 |
| O | 1 | 1.964 | 41.312 | 54.914 | 86.411 | 233 | 36.72 | 10.07 |
| O | 1 | 1.971 | 41.181 | 54.770 | 86.318 | 230 | 36.39 | 9.97 |
| O | 1 | 2.011 | 42.572 | 54.373 | 85.964 | 219 | 35.49 | 9.57 |
| O | 1 | 1.525 | 42.632 | 57.634 | 88.479 | 295 | 42.91 | 12.43 |
| O | 1 | 1.535 | 42.628 | 57.307 | 88.212 | 287 | 42.16 | 12.12 |
| S | 1 | 1.525 | 46.050 | 60.363 | 90.127 | 682 | 25.26 | 7.35 |
| S | 1 | 1.521 | 46.190 | 60.490 | 90.221 | 688 | 25.40 | 7.41 |
| Mn | 1 | 1.986 | 19.251 | 42.793 | 79.646 | 185 | 2.78 | 0.72 |
| Mn | 1 | 2.011 | 17.197 | 42.405 | 79.447 | 167 | 2.51 | 0.65 |
| Mn | 1 | 2.001 | 17.803 | 42.464 | 79.474 | 170 | 2.55 | 0.66 |
| Mn | 1 | 1.996 | 19.376 | 42.878 | 79.691 | 189 | 2.84 | 0.74 |
| Mn | 1 | 2.079 | 16.402 | 41.940 | 79.188 | 144 | 2.19 | 0.56 |
| Mn | 1 | 2.108 | 16.214 | 41.652 | 79.033 | 130 | 1.99 | 0.51 |
| Sn | 1 | 1.971 | 19.362 | 43.004 | 79.770 | 424 | 1.37 | 0.36 |
| Sn | 1 | 2.026 | 19.528 | 42.926 | 79.716 | 413 | 1.34 | 0.35 |
| Sn | 1 | 2.026 | 19.602 | 42.970 | 79.740 | 417 | 1.35 | 0.35 |
| Sn | 1 | 1.964 | 19.354 | 43.023 | 79.782 | 427 | 1.37 | 0.36 |

### Limits

As a test, six supercells were drawn from the harmonic phonons' own distribution of displacements, with zero-point motion. This is the rms force that the harmonic constants miss in them, as a share of the whole, at the first of 100, 300 and 600 K where it passes 40%. The test's supercell is smaller than the phonons', and has harmonic constants of its own. A large share need not shift an element's mean frequency much.

| T (K) | All atoms of S21 | O | S | Mn | Sn |
| --- | --- | --- | --- | --- | --- |
| 300 | 32% | 31% | 26% | 51% | 25% |
| 600 | 54% | 53% | 39% | 77% | 31% |

The motion is harmonic, so the peaks are symmetric. These values have no error bar of their own. The potential has no spins, so magnetic order, its heat capacity and its coupling to the lattice are left out. In S21 54% of the rms force at 600 K isn't harmonic, so its values at that temperature and above are rough. For Mn in S21 51% of the rms force isn't harmonic at 300 K, so that element's motion is rough from there. No separate long-range electric term is added to the phonons, so the splitting of longitudinal from transverse optical modes is missing at Γ and rough near it. The Mn–O shell has no clear end, as the next distance after 2.471 Å is 2.636 Å.

## Optical properties of Mn3Sn2SO9 in polymorph S21

It is one ordered structure, in space group P1.

#### Set-up

The cell has 30 atoms, and these vectors in Å, which fix the axes x, y and z and all fractional coordinates: a₁ = (5.5040, -0.0059, -0.0247); a₂ = (0.0029, 6.1105, -0.0265); a₃ = (0.2077, 0.0405, 11.3836). The ground state is that of r²SCAN+rVV10 in VASP, at 600 eV on a 3×3×2 mesh, with 266 valence electrons. A Hubbard U − J of 1.7 eV on the d shell of Mn is added, as calculated in VASP for this composition, chosen within the range tried to match HSE06's moment, and the structure is kept as it was relaxed, without a U and with the relaxation's own spins. The spins are in the lowest collinear order that was found for a cell of 30 atoms, with opposed sublattices.

```
       N       E                     dE             d eps       ncg     rms          rms(c)
DAV:   1     0.900660420208E+04    0.90066E+04   -0.85420E+04 11592   0.948E+03
DAV:   2     0.385313181597E+04   -0.51535E+04   -0.45608E+04  9272   0.270E+03
DAV:   3     0.887100073415E+03   -0.29660E+04   -0.28345E+04 10720   0.119E+03
DAV:   4    -0.561718607444E+02   -0.94327E+03   -0.87992E+03 12096   0.787E+02
DAV:   5    -0.351219777148E+03   -0.29505E+03   -0.27511E+03 12448   0.609E+02
DAV:   6    -0.443253794402E+03   -0.92034E+02   -0.88147E+02 12800   0.386E+02    0.560E+01
DAV:   7    -0.358753463179E+03    0.84500E+02   -0.30708E+02 12696   0.256E+02    0.361E+01
DAV:   8    -0.358705371534E+03    0.48092E-01   -0.10091E+02 12800   0.147E+02    0.252E+01
DAV:   9    -0.360265632947E+03   -0.15603E+01   -0.63660E+01 12800   0.132E+02    0.144E+01
DAV:  10    -0.361910897986E+03   -0.16453E+01   -0.23101E+01 12720   0.860E+01    0.124E+01
DAV:  11    -0.362786679585E+03   -0.87578E+00   -0.67536E+00 12528   0.338E+01    0.493E+00
DAV:  12    -0.362918039887E+03   -0.13136E+00   -0.26456E+00 12480   0.278E+01    0.467E+00
DAV:  13    -0.363002829812E+03   -0.84790E-01   -0.96370E-01 12776   0.125E+01    0.384E+00
DAV:  14    -0.362986245122E+03    0.16585E-01   -0.32543E-01 12776   0.825E+00    0.244E+00
DAV:  15    -0.362992972296E+03   -0.67272E-02   -0.22088E-01 12464   0.665E+00    0.106E+00
DAV:  16    -0.362998915982E+03   -0.59437E-02   -0.71512E-02 12008   0.320E+00    0.877E-01
DAV:  17    -0.362998832648E+03    0.83334E-04   -0.26047E-02 12688   0.159E+00    0.549E-01
DAV:  18    -0.362999829912E+03   -0.99726E-03   -0.16468E-02 12800   0.130E+00    0.361E-01
DAV:  19    -0.363000103463E+03   -0.27355E-03   -0.55492E-03 12152   0.956E-01    0.120E-01
DAV:  20    -0.363000266432E+03   -0.16297E-03   -0.26649E-03 11784   0.471E-01    0.132E-01
DAV:  21    -0.363000330922E+03   -0.64490E-04   -0.11907E-03 10328   0.320E-01    0.355E-02
DAV:  22    -0.363000377698E+03   -0.46776E-04   -0.51122E-04  7680   0.234E-01    0.427E-02
DAV:  23    -0.363000392355E+03   -0.14657E-04   -0.24348E-04  6752   0.133E-01    0.152E-02
DAV:  24    -0.363000397604E+03   -0.52491E-05   -0.12148E-04  6336   0.100E-01    0.950E-03
DAV:  25    -0.363000403044E+03   -0.54402E-05   -0.60177E-05  5864   0.702E-02
   1 F= -.36300040E+03 E0= -.36300040E+03  d E =-.648896E-66  mag=     0.0000
```

Its density was then held while many empty bands were found on other meshes. ε₂ is the sum of the squared dipoles of all the vertical transitions at each energy, broadened by Gaussians of 0.1 eV, since tetrahedra need too much memory in so large a cell. This treats electrons and holes as independent, so it has no excitons, no local fields and no transitions that need a phonon. These are the optical run's main settings.

```
ENCUT = 600
NBANDS = 253
ISMEAR = 0
SIGMA = 0.1
ISPIN = 2
LDAU = True
LDAUL = -1 -1 2 -1
LDAUU = 0.0 0.0 1.7 0.0
METAGGA = R2SCAN
LUSE_VDW = True
BPARAM = 11.95
CPARAM = 0.0093
ICHARG = 11
LOPTICS = True
OMEGAMAX = 120
NEDOS = 12001
CSHIFT = 1e-06
```

#### Convergence

Both meshes are moved off Γ by half a step, along each axis that has more than one point. A point that lies right on a light band's edge gives that edge too much weight, and here the edge is at Γ.

On the 4×3×1 mesh VASP's real part begins with the static tensor:

```
  frequency dependent      REAL DIELECTRIC FUNCTION (independent particle, no local field effects) density-density
     E(ev)        X           Y           Z
    0.000000    3.862106    3.768773    3.599581
```

On the 5×4×2 mesh VASP's real part begins with the static tensor:

```
  frequency dependent      REAL DIELECTRIC FUNCTION (independent particle, no local field effects) density-density
     E(ev)        X           Y           Z
    0.000000    3.867675    3.808015    3.631232
```

| Mesh | Distinct points | Bands | Complete to (eV) | Least direct gap (eV) | ε₁(0) along x | Along y | Along z | Mean |
| --- | --- | --- | --- | --- | --- | --- | --- | --- |
| 4×3×1 | 6 | 256 | 23.63 | 1.685 | 3.862 | 3.769 | 3.599 | 3.743 |
| 5×4×2 | 20 | 256 | 23.46 | 1.462 | 3.867 | 3.808 | 3.631 | 3.769 |

A run is complete up to its top band's lowest level, measured from the valence top. VASP rounds the number of bands up to suit its processors, so two meshes can have unlike numbers. The finer mesh is the one used from here on. As a check, the static limit was also summed directly from the dipoles at the mesh's points, as ε = 1 + (8π e²/V) Σ w r²/ΔE, where r² is the squared dipole as a mean over x, y and z, with e² = 14.400 eV Å, V = 382.89 Å³ and w each point's weight with its spins. That gives 3.769, against 3.769 from VASP. Up to 21 eV, where both runs are complete, this sum is 3.601 on the coarser mesh and 3.626 on the finer. The table shows how this sum and the oscillator strengths build up with the transitions' energy.

| Up to (eV) | ε₁(0) so far | Electrons' worth of strength |
| --- | --- | --- |
| 2 | 1.048 | 0.04 |
| 3 | 1.114 | 0.15 |
| 4 | 1.203 | 0.46 |
| 5 | 1.367 | 1.40 |
| 6 | 1.624 | 3.59 |
| 7 | 1.905 | 6.90 |
| 8 | 2.189 | 11.33 |
| 9 | 2.424 | 16.02 |
| 10 | 2.641 | 21.45 |
| 12 | 2.971 | 32.42 |
| 14 | 3.213 | 43.65 |
| 16 | 3.377 | 53.92 |
| 18 | 3.513 | 64.77 |
| 20 | 3.596 | 73.02 |
| 22 | 3.651 | 79.62 |
| 24 | 3.687 | 84.94 |
| 26 | 3.709 | 88.77 |
| 28 | 3.721 | 91.06 |
| 30 | 3.727 | 92.53 |
| all | 3.769 | 115.18 |

A complete set of bands would give about the cell's 266 electrons, so 151 are missing, all in transitions above 23.46 eV. One electron's strength at the energy ΔE adds (4π e² ħ²/mV)/ΔE² = 3.60 eV²/ΔE² to the static permittivity. So the permittivity here is too low, by at most 151 × 3.60/23.46² = 0.99, and by less as far as those transitions lie higher.

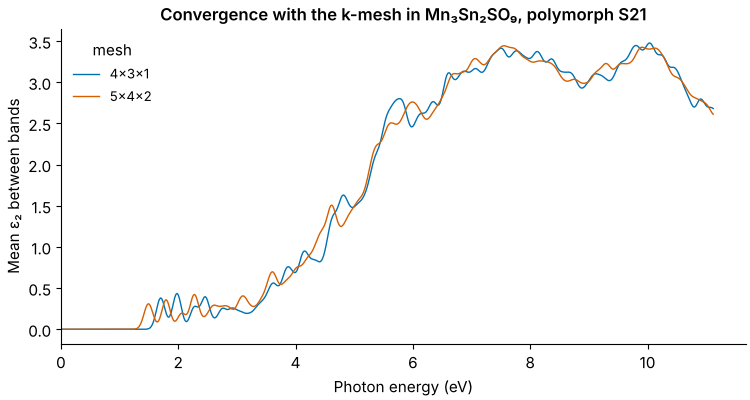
The mean ε₂ of transitions between bands on each k-mesh, as calculated, with no shift and no further smoothing.

#### The gap

The band edges were sought on the finer mesh and in a further run at the held density, at Γ and at the points where the band edges lay without a U. These are VASP's levels in eV round the gap, where the edges and the least direct gap lie.

```
 spin component 2
 k-point     2 :       0.0000    0.0000    0.0000
  band No.  band energies     occupation
    132       4.8204      1.00000
    133       5.1866      1.00000
    134       6.3204      0.00000
    135       8.6162      0.00000
```

So r²SCAN+rVV10+U has the valence top at Γ, spin 2 and the conduction bottom at Γ, spin 2, and its gap is 6.3204 − 5.1866 = 1.134 eV. The least direct gap is 1.134 eV, at Γ, spin 2.

A semilocal functional tends to make gaps too narrow, so the levels were calculated again in the hybrid HSE06, with no U. A gap needs fewer k-points than a spectrum does. It was run at 500 eV on a 3×2×2 mesh, with the points where the band edges lay without a U added at no weight where the mesh lacks them. r²SCAN+U was run first with the same settings and no rVV10, to give the starting orbitals and a gap to compare with.

```
 spin component 1
 k-point     1 :       0.0000    0.0000    0.0000
  band No.  band energies     occupation
    132       4.8562      1.00000
    133       5.1508      1.00000
    134       6.3827      0.00000
    135       8.5586      0.00000
 k-point     2 :       0.3333    0.0000    0.0000
  band No.  band energies     occupation
    132       4.7982      1.00000
    133       5.1220      1.00000
    134       7.5059      0.00000
    135       8.6645      0.00000
 k-point     3 :       0.0000    0.5000    0.0000
  band No.  band energies     occupation
    132       4.5376      1.00000
    133       5.0000      1.00000
    134       7.8748      0.00000
    135       8.1548      0.00000
 k-point     4 :       0.3333    0.5000    0.0000
  band No.  band energies     occupation
    132       4.6256      1.00000
    133       5.0239      1.00000
    134       8.4020      0.00000
    135       8.6398      0.00000
 k-point     5 :       0.0000    0.0000    0.5000
  band No.  band energies     occupation
    132       4.8459      1.00000
    133       5.1504      1.00000
    134       6.3609      0.00000
    135       8.5225      0.00000
 k-point     6 :       0.3333    0.0000    0.5000
  band No.  band energies     occupation
    132       4.7955      1.00000
    133       5.1205      1.00000
    134       7.4859      0.00000
    135       8.6410      0.00000
 k-point     7 :       0.0000    0.5000    0.5000
  band No.  band energies     occupation
    132       4.5427      1.00000
    133       5.0031      1.00000
    134       7.8936      0.00000
    135       8.1442      0.00000
 k-point     8 :       0.3333    0.5000    0.5000
  band No.  band energies     occupation
    132       4.6255      1.00000
    133       5.0247      1.00000
    134       8.4010      0.00000
    135       8.6254      0.00000
 spin component 2
 k-point     1 :       0.0000    0.0000    0.0000
  band No.  band energies     occupation
    132       4.8393      1.00000
    133       5.2025      1.00000
    134       6.3660      0.00000
    135       8.6661      0.00000
 k-point     2 :       0.3333    0.0000    0.0000
  band No.  band energies     occupation
    132       4.7895      1.00000
    133       5.1679      1.00000
    134       7.4839      0.00000
    135       8.7299      0.00000
 k-point     3 :       0.0000    0.5000    0.0000
  band No.  band energies     occupation
    132       4.7073      1.00000
    133       4.8818      1.00000
    134       7.9079      0.00000
    135       8.1342      0.00000
 k-point     4 :       0.3333    0.5000    0.0000
  band No.  band energies     occupation
    132       4.7436      1.00000
    133       4.9105      1.00000
    134       8.4169      0.00000
    135       8.6633      0.00000
 k-point     5 :       0.0000    0.0000    0.5000
  band No.  band energies     occupation
    132       4.8272      1.00000
    133       5.2012      1.00000
    134       6.3423      0.00000
    135       8.7128      0.00000
 k-point     6 :       0.3333    0.0000    0.5000
  band No.  band energies     occupation
    132       4.7966      1.00000
    133       5.1647      1.00000
    134       7.4674      0.00000
    135       8.6966      0.00000
 k-point     7 :       0.0000    0.5000    0.5000
  band No.  band energies     occupation
    132       4.6965      1.00000
    133       4.8795      1.00000
    134       7.9035      0.00000
    135       8.1172      0.00000
 k-point     8 :       0.3333    0.5000    0.5000
  band No.  band energies     occupation
    132       4.7597      1.00000
    133       4.9086      1.00000
    134       8.4193      0.00000
    135       8.6442      0.00000
```

Its gap is 6.3423 − 5.2025 = 1.140 eV, and its least direct gap among these few points 1.141 eV. The hybrid then took these settings and cycles.

```
ENCUT = 500
NBANDS = 140
ISPIN = 2
GGA = PE
LHFCALC = True
HFSCREEN = 0.20787
PRECFOCK = Fast
```

```
       N       E                     dE             d eps       ncg     rms          rms(c)
DAV:   1    -0.288712570983E+03   -0.28871E+03   -0.36662E+00  8172   0.225E+01    0.123E+00
DAV:   2    -0.288776636314E+03   -0.64065E-01   -0.49673E-01  8960   0.819E+00    0.770E-01
DAV:   3    -0.288785415379E+03   -0.87791E-02   -0.10731E-01  8580   0.351E+00    0.638E-01
DAV:   4    -0.288788340253E+03   -0.29249E-02   -0.43290E-02  6556   0.256E+00    0.437E-01
DAV:   5    -0.288790288997E+03   -0.19487E-02   -0.20750E-02  6288   0.158E+00    0.335E-01
DAV:   6    -0.288791129857E+03   -0.84086E-03   -0.87597E-03  5388   0.124E+00    0.243E-01
DAV:   7    -0.288791314728E+03   -0.18487E-03   -0.28611E-03  3604   0.895E-01
   1 F= -.28879131E+03 E0= -.28879131E+03  d E =-.121642E-86  mag=     0.0000
```

These are its levels at every point that was run.

```
 spin component 1
 k-point     1 :       0.0000    0.0000    0.0000
  band No.  band energies     occupation
    132       4.0422      1.00000
    133       4.3602      1.00000
    134       6.5504      0.00000
    135       8.8869      0.00000
 k-point     2 :       0.3333    0.0000    0.0000
  band No.  band energies     occupation
    132       3.9725      1.00000
    133       4.3296      1.00000
    134       7.7438      0.00000
    135       9.0202      0.00000
 k-point     3 :       0.0000    0.5000    0.0000
  band No.  band energies     occupation
    132       3.6985      1.00000
    133       4.1928      1.00000
    134       8.1508      0.00000
    135       8.4253      0.00000
 k-point     4 :       0.3333    0.5000    0.0000
  band No.  band energies     occupation
    132       3.7935      1.00000
    133       4.2151      1.00000
    134       8.7149      0.00000
    135       8.9528      0.00000
 k-point     5 :       0.0000    0.0000    0.5000
  band No.  band energies     occupation
    132       4.0347      1.00000
    133       4.3596      1.00000
    134       6.5313      0.00000
    135       8.8463      0.00000
 k-point     6 :       0.3333    0.0000    0.5000
  band No.  band energies     occupation
    132       3.9710      1.00000
    133       4.3280      1.00000
    134       7.7246      0.00000
    135       8.9909      0.00000
 k-point     7 :       0.0000    0.5000    0.5000
  band No.  band energies     occupation
    132       3.7049      1.00000
    133       4.1965      1.00000
    134       8.1723      0.00000
    135       8.4136      0.00000
 k-point     8 :       0.3333    0.5000    0.5000
  band No.  band energies     occupation
    132       3.7928      1.00000
    133       4.2159      1.00000
    134       8.7158      0.00000
    135       8.9415      0.00000
 spin component 2
 k-point     1 :       0.0000    0.0000    0.0000
  band No.  band energies     occupation
    132       4.0276      1.00000
    133       4.4072      1.00000
    134       6.5339      0.00000
    135       8.9956      0.00000
 k-point     2 :       0.3333    0.0000    0.0000
  band No.  band energies     occupation
    132       3.9622      1.00000
    133       4.3714      1.00000
    134       7.7209      0.00000
    135       9.0833      0.00000
 k-point     3 :       0.0000    0.5000    0.0000
  band No.  band energies     occupation
    132       3.8699      1.00000
    133       4.0739      1.00000
    134       8.1855      0.00000
    135       8.4021      0.00000
 k-point     4 :       0.3333    0.5000    0.0000
  band No.  band energies     occupation
    132       3.9057      1.00000
    133       4.0972      1.00000
    134       8.7292      0.00000
    135       8.9722      0.00000
 k-point     5 :       0.0000    0.0000    0.5000
  band No.  band energies     occupation
    132       4.0164      1.00000
    133       4.4065      1.00000
    134       6.5109      0.00000
    135       9.0328      0.00000
 k-point     6 :       0.3333    0.0000    0.5000
  band No.  band energies     occupation
    132       3.9705      1.00000
    133       4.3678      1.00000
    134       7.7052      0.00000
    135       9.0460      0.00000
 k-point     7 :       0.0000    0.5000    0.5000
  band No.  band energies     occupation
    132       3.8573      1.00000
    133       4.0715      1.00000
    134       8.1823      0.00000
    135       8.3862      0.00000
 k-point     8 :       0.3333    0.5000    0.5000
  band No.  band energies     occupation
    132       3.9247      1.00000
    133       4.0950      1.00000
    134       8.7321      0.00000
    135       8.9554      0.00000
```

The valence top lies at Γ in spin 2 and the conduction bottom at (0, 0, 0.5) in spin 2, so the gap is 6.5109 − 4.4072 = 2.104 eV. Among these points the least direct gap is 2.104 eV, at (0, 0, 0.5). At the same settings the hybrid thus changes the gap by +0.964 eV. Those settings, with no rVV10, a lower cutoff and fewer points, take the gap from r²SCAN+rVV10+U's 1.134 to 1.140 eV, which no error bar here covers. Against the gap of the spectrum's own bands, HSE06's lies 2.1037 − 1.1338 = 0.9699 eV higher. Moving all their empty levels up by that puts their least direct gap at 1.134 + 0.970 = 2.10 eV.

These are the gaps within each spin, from the levels of those two runs.

| Spin | r²SCAN+U (eV) | HSE06 (eV) | Change |
| --- | --- | --- | --- |
| 1 | 1.210 | 2.171 | +0.961 |
| 2 | 1.140 | 2.104 | +0.964 |

For an error bar both were run again on a 2×2×1 mesh. First r²SCAN+U, then HSE06:

```
 spin component 2
 k-point     1 :       0.0000    0.0000    0.0000
  band No.  band energies     occupation
    132       4.8424      1.00000
    133       5.2063      1.00000
    134       6.3698      0.00000
    135       8.6659      0.00000
```

```
 spin component 2
 k-point     1 :       0.0000    0.0000    0.0000
  band No.  band energies     occupation
    132       4.0263      1.00000
    133       4.4091      1.00000
    134       6.5437      0.00000
    135       8.9970      0.00000
```

Here the gaps are 6.3698 − 5.2063 = 1.163 eV and 6.5437 − 4.4091 = 2.135 eV, so the hybrid's change is +0.971 eV. HSE06's gaps on the two meshes differ by |2.1037 − 2.1346| = 0.0309 eV.

Spin–orbit coupling was left out, since without a U no p, d or f shell of arsenic or a heavier element makes up 5% of either band edge.

#### Which transitions are allowed

A transition's oscillator strength along an axis is f = ΔE |r|² / (ħ²/2m), with r the dipole between its two states, read from VASP's file WAVEDER. It is added up over degenerate levels, for one spin. ħ²/2m is 3.810 eV Å². Here and below, physical constants are CODATA's. V1 is the highest filled band and C1 the lowest empty one. Here a transition counts as allowed if f reaches 0.05 along some axis, as forbidden if it stays under 0.001, and as weak in between. These are the lowest at the points of the further run, among those from at most the 11 highest filled bands to at most the 7 lowest empty ones, with r²SCAN+rVV10+U's own energies.

At (-0.1, 0.125, 0.25):

| ΔE (eV) | Spin | From | To | r² along x, y, z (Å²) | f along x | f along y | f along z | Kind |
| --- | --- | --- | --- | --- | --- | --- | --- | --- |
| 1.462 | 2 | V1 (Mn d 61% and O p 33%) | C1 (O p 33%, Sn s 30% and O s 23%) | 0.1320, 0.1767, 0.0086 | 0.0507 | 0.0678 | 0.0033 | allowed |
| 1.532 | 1 | V1 (Mn d 62% and O p 31%) | C1 (O p 33%, Sn s 29% and O s 23%) | 0.0751, 0.1371, 0.0385 | 0.0302 | 0.0551 | 0.0155 | allowed |
| 1.793 | 1 | V2 (Mn d 60% and O p 35%) | C1 (O p 33%, Sn s 29% and O s 23%) | 0.1795, 0.0989, 0.0859 | 0.0844 | 0.0465 | 0.0404 | allowed |
| 1.810 | 2 | V2 (Mn d 64% and O p 30%) | C1 (O p 33%, Sn s 30% and O s 23%) | 0.1118, 0.0049, 0.0316 | 0.0531 | 0.0023 | 0.0150 | allowed |
| 2.059 | 2 | V3 (Mn d 59% and O p 36%) | C1 (O p 33%, Sn s 30% and O s 23%) | 0.0904, 0.0784, 0.0083 | 0.0488 | 0.0424 | 0.0045 | weak |
| 2.065 | 1 | V3 (Mn d 58% and O p 37%) | C1 (O p 33%, Sn s 29% and O s 23%) | 0.0060, 0.1134, 0.0096 | 0.0033 | 0.0615 | 0.0052 | allowed |
| 2.259 | 2 | V4 (Mn d 65% and O p 31%) | C1 (O p 33%, Sn s 30% and O s 23%) | 0.0267, 0.1297, 0.2032 | 0.0158 | 0.0769 | 0.1205 | allowed |
| 2.264 | 1 | V4 (Mn d 62% and O p 33%) | C1 (O p 33%, Sn s 29% and O s 23%) | 0.0213, 0.0218, 0.1544 | 0.0126 | 0.0130 | 0.0917 | allowed |
| 2.372 | 1 | V5 (Mn d 60% and O p 36%) | C1 (O p 33%, Sn s 29% and O s 23%) | 0.0087, 0.0005, 0.0148 | 0.0054 | 0.0003 | 0.0092 | weak |
| 2.430 | 2 | V5 (Mn d 59% and O p 38%) | C1 (O p 33%, Sn s 30% and O s 23%) | 0.0051, 0.0094, 0.0812 | 0.0032 | 0.0060 | 0.0518 | allowed |
| 2.538 | 1 | V6 (Mn d 63% and O p 33%) | C1 (O p 33%, Sn s 29% and O s 23%) | 0.0188, 0.0238, 0.0974 | 0.0125 | 0.0158 | 0.0649 | allowed |
| 2.655 | 2 | V6 (Mn d 65% and O p 31%) | C1 (O p 33%, Sn s 30% and O s 23%) | 0.0029, 0.0132, 0.0375 | 0.0020 | 0.0092 | 0.0262 | weak |

At Γ:

| ΔE (eV) | Spin | From | To | r² along x, y, z (Å²) | f along x | f along y | f along z | Kind |
| --- | --- | --- | --- | --- | --- | --- | --- | --- |
| 1.134 | 2 | V1 (Mn d 60% and O p 35%) | C1 (Sn s 31%, O p 30% and O s 25%) | 0.0434, 0.7870, 0.0381 | 0.0129 | 0.2342 | 0.0113 | allowed |
| 1.203 | 1 | V1 (Mn d 61% and O p 33%) | C1 (Sn s 31%, O p 30% and O s 25%) | 0.1640, 0.4770, 0.0065 | 0.0518 | 0.1507 | 0.0021 | allowed |
| 1.498 | 1 | V2 (Mn d 60% and O p 35%) | C1 (Sn s 31%, O p 30% and O s 25%) | 0.2200, 0.2374, 0.2123 | 0.0865 | 0.0934 | 0.0835 | allowed |
| 1.500 | 2 | V2 (Mn d 62% and O p 32%) | C1 (Sn s 31%, O p 30% and O s 25%) | 0.3622, 0.0642, 0.1626 | 0.1426 | 0.0253 | 0.0640 | allowed |
| 1.714 | 1 | V3 (Mn d 57% and O p 39%) | C1 (Sn s 31%, O p 30% and O s 25%) | 0.0202, 0.2207, 0.0010 | 0.0091 | 0.0993 | 0.0005 | allowed |
| 1.725 | 2 | V3 (Mn d 58% and O p 37%) | C1 (Sn s 31%, O p 30% and O s 25%) | 0.0533, 0.1841, 0.0661 | 0.0242 | 0.0833 | 0.0299 | allowed |
| 1.991 | 1 | V4 (Mn d 63% and O p 33%) | C1 (Sn s 31%, O p 30% and O s 25%) | 0.0279, 0.0136, 0.2950 | 0.0146 | 0.0071 | 0.1542 | allowed |
| 2.012 | 2 | V4 (Mn d 65% and O p 30%) | C1 (Sn s 31%, O p 30% and O s 25%) | 0.0066, 0.1321, 0.3339 | 0.0035 | 0.0697 | 0.1763 | allowed |
| 2.062 | 1 | V5 (Mn d 59% and O p 37%) | C1 (Sn s 31%, O p 30% and O s 25%) | 0.0023, 0.0015, 0.0038 | 0.0013 | 0.0008 | 0.0021 | weak |
| 2.162 | 2 | V5 (Mn d 58% and O p 39%) | C1 (Sn s 31%, O p 30% and O s 25%) | 0.0065, 0.0001, 0.0230 | 0.0037 | 0.0000 | 0.0130 | weak |
| 2.293 | 1 | V6 (Mn d 65% and O p 31%) | C1 (Sn s 31%, O p 30% and O s 25%) | 0.0116, 0.0158, 0.1161 | 0.0070 | 0.0095 | 0.0698 | allowed |
| 2.385 | 2 | V6 (Mn d 65% and O p 31%) | C1 (Sn s 31%, O p 30% and O s 25%) | 0.0034, 0.0148, 0.0000 | 0.0022 | 0.0093 | 0.0000 | weak |

The lowest transition, at Γ, goes from Mn d 60% and O p 35% to Sn s 31%, O p 30% and O s 25%. It is allowed, with f = 0.234 along y.

#### The spectrum

These are rows of VASP's imaginary part, every 0.1 eV and then every 0.5, on the 5×4×2 mesh, from just under the gap, before any shift.

```
  frequency dependent IMAGINARY DIELECTRIC FUNCTION (independent particle, no local field effects) density-density
     E(ev)      X         Y         Z
    0.900000    0.000000    0.000000    0.000000
    1.000000    0.000000    0.000000    0.000000
    1.100000    0.000000    0.000000    0.000000
    1.200000    0.000132    0.000250    0.000034
    1.300000    0.010933    0.020914    0.002930
    1.400000    0.141708    0.267009    0.039060
    1.500000    0.303372    0.550338    0.083922
    1.600000    0.132647    0.200069    0.038073
    1.700000    0.276872    0.123016    0.116174
    1.800000    0.526994    0.266120    0.263154
    1.900000    0.178322    0.126073    0.097455
    2.000000    0.108044    0.263278    0.063518
    2.100000    0.106283    0.329831    0.118817
    2.200000    0.109986    0.310666    0.409897
    2.300000    0.167915    0.436599    0.626818
    2.400000    0.122360    0.153250    0.266120
    2.500000    0.231118    0.101759    0.246663
    2.600000    0.359835    0.164667    0.349871
    2.700000    0.355754    0.176777    0.303103
    2.800000    0.358728    0.226169    0.283549
    2.900000    0.235113    0.245644    0.268382
    3.000000    0.219981    0.225576    0.426610
    3.100000    0.292580    0.254710    0.679937
    3.200000    0.222408    0.228311    0.527635
    3.300000    0.196855    0.174771    0.449837
    3.400000    0.237094    0.204843    0.628516
    3.500000    0.407090    0.363427    0.831457
    3.600000    0.610345    0.460093    1.030125
    3.700000    0.559838    0.363890    0.788175
    3.800000    0.636523    0.417270    0.659643
    3.900000    0.614867    0.555095    0.747139
    4.000000    0.610290    0.883449    0.716967
    4.100000    0.579787    1.050934    0.690337
    4.200000    0.642905    0.999293    0.950423
    4.300000    0.892094    0.901836    1.111068
    4.400000    1.192497    1.142110    1.118108
    4.500000    1.236690    1.374569    1.230633
    4.600000    1.332616    1.754699    1.408556
    4.700000    1.197345    1.564376    1.280957
    4.800000    1.135406    1.396257    1.262126
    4.900000    1.304546    1.453037    1.411317
    5.000000    1.615286    1.402944    1.432865
    5.100000    1.767007    1.536603    1.464775
    5.200000    1.866127    1.908374    1.539736
    5.300000    2.365369    2.138526    1.718154
    5.400000    2.624541    2.276142    1.826101
    5.500000    2.500689    2.650248    1.903865
    5.600000    2.576923    2.831748    2.096797
    5.700000    2.737669    2.661999    2.092280
    5.800000    2.960361    2.504219    2.179223
    5.900000    3.153685    2.586707    2.306345
    6.000000    3.163929    2.789562    2.310047
    6.100000    3.045663    2.691802    2.356432
    6.200000    2.818127    2.519745    2.362129
    6.300000    2.761314    2.589987    2.398792
    6.400000    2.833211    2.778444    2.465691
    6.500000    3.033609    2.823842    2.611270
    6.600000    3.330267    2.894539    2.765238
    6.700000    3.504814    3.058293    2.743620
    6.800000    3.536609    3.042092    2.750493
    6.900000    3.490406    3.099546    2.810297
    7.000000    3.489865    3.383500    2.878466
    7.100000    3.410044    3.549667    2.896914
    7.200000    3.382126    3.466116    2.791642
    7.300000    3.482196    3.551025    2.801235
    7.400000    3.601953    3.533982    2.934644
    7.500000    3.737474    3.519190    3.010379
    7.600000    3.806378    3.588217    2.926707
    7.700000    3.770441    3.653668    2.843440
    7.800000    3.702015    3.549082    2.855479
    7.900000    3.581595    3.492377    2.829166
    8.000000    3.593792    3.429429    2.748625
    8.100000    3.588044    3.395411    2.770332
    8.200000    3.574441    3.410470    2.788707
    8.300000    3.541047    3.424938    2.784832
    8.400000    3.366870    3.443984    2.813764
    8.500000    3.209167    3.378198    2.693349
    8.600000    3.149409    3.312853    2.595702
    8.700000    3.187518    3.253475    2.628490
    8.800000    3.220618    3.155001    2.710269
    8.900000    3.209663    3.126447    2.638352
    9.000000    3.202331    3.227942    2.595259
    9.100000    3.324424    3.334825    2.680830
    9.200000    3.429132    3.233737    2.837781
    9.300000    3.537027    3.217928    2.934051
    9.400000    3.425463    3.162062    2.904311
    9.500000    3.467029    3.189035    2.973338
    9.600000    3.592706    3.136784    2.942057
    9.700000    3.626272    3.127017    2.964598
    9.800000    3.716729    3.328715    2.990555
    9.900000    3.821216    3.388315    3.062367
   10.000000    3.696775    3.345576    3.173295
   10.100000    3.644553    3.371151    3.210401
   10.200000    3.613970    3.248017    3.296926
   10.300000    3.388300    3.181078    3.251720
   10.400000    3.176487    3.113196    3.082064
   10.500000    3.242014    3.002386    2.932379
   10.600000    3.294505    2.888351    2.821826
   10.700000    3.168228    2.797565    2.682842
   10.800000    3.074060    2.816203    2.545941
   10.900000    3.027058    2.870815    2.431076
   11.000000    2.975189    2.840807    2.386254
   11.100000    2.856013    2.732039    2.294776
   11.500000    2.796627    2.675125    2.204786
   12.000000    2.860451    2.546312    2.452730
   12.500000    2.452461    2.572427    2.933338
   13.000000    2.453226    2.435277    2.673570
   13.500000    2.219630    2.185870    2.543034
   14.000000    2.103628    2.049575    2.091207
   14.500000    1.967107    2.010717    1.935203
   15.000000    1.887634    1.931443    1.933062
   15.500000    1.951862    1.836772    1.861757
   16.000000    2.005869    1.989534    1.887114
   16.500000    1.918641    1.960758    1.955459
   17.000000    1.857476    1.811876    1.812204
   17.500000    1.632613    1.742480    1.695360
   18.000000    1.433612    1.468895    1.568041
   18.500000    1.325008    1.380842    1.421506
   19.000000    1.121847    1.271040    1.273040
   19.500000    1.012230    1.073352    1.201000
   20.000000    0.886590    0.976104    1.115629
   20.500000    0.866328    0.902916    1.019760
   21.000000    0.802128    0.899485    0.943717
   21.500000    0.795340    0.857238    0.865707
   22.000000    0.750932    0.782441    0.806072
   22.500000    0.672582    0.712635    0.741716
   23.000000    0.623497    0.662595    0.673677
```

Every transition under 30 eV was moved up by the 0.970 eV that brings the gap to HSE06's, with its dipole kept, and ε₁ was found again. That takes the mean static permittivity from 3.77 to 3.46, with principal values from 3.34 to 3.56.

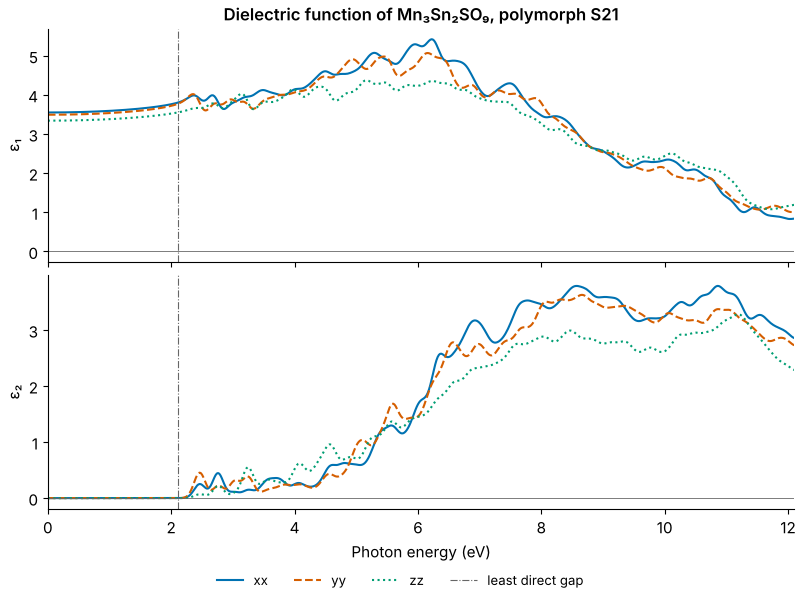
The real (top) and imaginary (bottom) diagonal parts of the dielectric tensor from independent transitions in r²SCAN+rVV10+U, moved up by 0.97 eV to HSE06's gap, smoothed by 0.05 eV.

The table gives the tensor that results, in the axes above, each value as a mean over 0.02 eV. The complex index is n + ik = √ε, the absorption coefficient is α = 4πk/λ, and the reflectance face on is |(√ε − 1)/(√ε + 1)|². In the table n, k and α are those of the mean of the tensor's diagonal, and R is the mean over its three principal polarisations.

| Energy (eV) | ε₁ xx | ε₁ yy | ε₁ zz | ε₁ xy | ε₁ xz | ε₁ yz | ε₂ xx | ε₂ yy | ε₂ zz | ε₂ xy | ε₂ xz | ε₂ yz | n | k | α (1/µm) | R (%) |
| --- | --- | --- | --- | --- | --- | --- | --- | --- | --- | --- | --- | --- | --- | --- | --- | --- |
| 0.0 | 3.55 | 3.49 | 3.34 | -0.03 | -0.01 | -0.03 | 0.00 | 0.00 | 0.00 | 0.00 | 0.00 | 0.00 | 1.860 | 0.000 | 0.00 | 9.0 |
| 0.5 | 3.56 | 3.50 | 3.35 | -0.03 | -0.01 | -0.03 | 0.00 | 0.00 | 0.00 | 0.00 | 0.00 | 0.00 | 1.863 | 0.000 | 0.00 | 9.1 |
| 1.0 | 3.59 | 3.53 | 3.38 | -0.03 | -0.01 | -0.03 | 0.00 | 0.00 | 0.00 | 0.00 | 0.00 | 0.00 | 1.871 | 0.000 | 0.00 | 9.2 |
| 1.2 | 3.61 | 3.56 | 3.40 | -0.03 | -0.01 | -0.02 | 0.00 | 0.00 | 0.00 | 0.00 | 0.00 | 0.00 | 1.876 | 0.000 | 0.00 | 9.3 |
| 1.3 | 3.62 | 3.57 | 3.41 | -0.03 | -0.01 | -0.02 | 0.00 | 0.00 | 0.00 | 0.00 | 0.00 | 0.00 | 1.879 | 0.000 | 0.00 | 9.3 |
| 1.4 | 3.64 | 3.58 | 3.42 | -0.03 | -0.01 | -0.02 | 0.00 | 0.00 | 0.00 | 0.00 | 0.00 | 0.00 | 1.883 | 0.000 | 0.00 | 9.4 |
| 1.5 | 3.65 | 3.60 | 3.43 | -0.03 | -0.01 | -0.02 | 0.00 | 0.00 | 0.00 | 0.00 | 0.00 | 0.00 | 1.887 | 0.000 | 0.00 | 9.4 |
| 1.6 | 3.67 | 3.61 | 3.45 | -0.03 | -0.01 | -0.02 | 0.00 | 0.00 | 0.00 | 0.00 | 0.00 | 0.00 | 1.891 | 0.000 | 0.00 | 9.5 |
| 1.7 | 3.68 | 3.63 | 3.46 | -0.03 | -0.01 | -0.02 | 0.00 | 0.00 | 0.00 | 0.00 | 0.00 | 0.00 | 1.896 | 0.000 | 0.00 | 9.6 |
| 1.8 | 3.71 | 3.66 | 3.48 | -0.03 | -0.01 | -0.02 | 0.00 | 0.00 | 0.00 | 0.00 | 0.00 | 0.00 | 1.901 | 0.000 | 0.00 | 9.6 |
| 1.9 | 3.73 | 3.68 | 3.50 | -0.03 | -0.01 | -0.02 | 0.00 | 0.00 | 0.00 | 0.00 | 0.00 | 0.00 | 1.907 | 0.000 | 0.00 | 9.7 |
| 2.0 | 3.76 | 3.72 | 3.52 | -0.03 | -0.01 | -0.02 | 0.00 | 0.00 | 0.00 | 0.00 | 0.00 | 0.00 | 1.915 | 0.000 | 0.00 | 9.8 |
| 2.1 | 3.80 | 3.76 | 3.55 | -0.03 | 0.00 | -0.01 | 0.00 | 0.00 | 0.00 | 0.00 | 0.00 | 0.00 | 1.924 | 0.000 | 0.00 | 10.0 |
| 2.2 | 3.85 | 3.84 | 3.58 | -0.03 | 0.00 | -0.01 | 0.00 | 0.00 | 0.00 | 0.00 | 0.00 | 0.00 | 1.938 | 0.000 | 0.00 | 10.2 |
| 2.3 | 3.95 | 3.99 | 3.63 | -0.04 | 0.02 | 0.01 | 0.03 | 0.06 | 0.01 | 0.01 | 0.01 | 0.01 | 1.964 | 0.008 | 0.19 | 10.6 |
| 2.4 | 4.01 | 4.04 | 3.67 | -0.08 | 0.01 | 0.00 | 0.21 | 0.39 | 0.06 | 0.00 | 0.06 | 0.03 | 1.978 | 0.056 | 1.36 | 10.8 |
| 2.5 | 3.82 | 3.62 | 3.65 | -0.03 | -0.05 | -0.02 | 0.27 | 0.48 | 0.08 | -0.09 | 0.04 | 0.01 | 1.924 | 0.071 | 1.80 | 10.1 |
| 2.6 | 3.91 | 3.61 | 3.73 | 0.05 | -0.04 | 0.05 | 0.11 | 0.13 | 0.04 | -0.03 | -0.01 | 0.01 | 1.936 | 0.024 | 0.64 | 10.2 |
| 2.7 | 4.04 | 3.82 | 3.82 | 0.06 | 0.00 | 0.08 | 0.39 | 0.18 | 0.18 | 0.04 | 0.00 | 0.14 | 1.974 | 0.063 | 1.73 | 10.8 |
| 2.8 | 3.64 | 3.72 | 3.65 | -0.04 | -0.02 | -0.12 | 0.46 | 0.24 | 0.24 | 0.10 | 0.04 | 0.20 | 1.917 | 0.081 | 2.31 | 10.0 |
| 2.9 | 3.66 | 3.84 | 3.69 | -0.09 | -0.05 | -0.16 | 0.12 | 0.13 | 0.06 | 0.02 | 0.01 | 0.05 | 1.932 | 0.026 | 0.78 | 10.1 |
| 3.0 | 3.81 | 3.90 | 3.85 | -0.04 | -0.03 | -0.13 | 0.12 | 0.33 | 0.08 | -0.01 | -0.01 | 0.03 | 1.964 | 0.046 | 1.39 | 10.6 |
| 3.1 | 3.86 | 3.78 | 4.01 | -0.05 | -0.03 | -0.18 | 0.09 | 0.28 | 0.16 | 0.01 | 0.00 | -0.01 | 1.972 | 0.046 | 1.43 | 10.7 |
| 3.2 | 3.96 | 3.86 | 4.02 | -0.06 | -0.03 | -0.15 | 0.14 | 0.39 | 0.55 | -0.02 | -0.01 | -0.16 | 1.989 | 0.091 | 2.94 | 11.1 |
| 3.3 | 3.95 | 3.61 | 3.59 | -0.02 | -0.01 | 0.06 | 0.15 | 0.36 | 0.51 | -0.02 | 0.00 | -0.15 | 1.930 | 0.087 | 2.92 | 10.2 |
| 3.4 | 4.08 | 3.70 | 3.69 | -0.02 | -0.03 | 0.08 | 0.14 | 0.11 | 0.22 | 0.00 | 0.01 | 0.00 | 1.955 | 0.040 | 1.38 | 10.5 |
| 3.5 | 4.14 | 3.87 | 3.85 | 0.01 | -0.02 | 0.04 | 0.29 | 0.12 | 0.29 | 0.02 | -0.04 | 0.08 | 1.989 | 0.059 | 2.09 | 11.0 |
| 3.6 | 4.06 | 3.92 | 3.81 | -0.04 | 0.04 | -0.06 | 0.36 | 0.17 | 0.34 | 0.07 | 0.00 | 0.11 | 1.984 | 0.074 | 2.68 | 10.9 |
| 3.7 | 4.04 | 3.97 | 3.83 | -0.09 | -0.01 | -0.10 | 0.37 | 0.19 | 0.29 | 0.03 | 0.05 | 0.03 | 1.988 | 0.070 | 2.64 | 11.0 |
| 3.8 | 3.97 | 4.01 | 3.92 | -0.07 | -0.02 | -0.07 | 0.33 | 0.24 | 0.28 | 0.01 | 0.02 | 0.03 | 1.993 | 0.071 | 2.73 | 11.1 |
| 3.9 | 4.03 | 4.00 | 4.07 | -0.08 | -0.02 | -0.10 | 0.21 | 0.23 | 0.29 | 0.01 | 0.05 | 0.01 | 2.009 | 0.061 | 2.39 | 11.3 |
| 4.0 | 4.16 | 4.07 | 4.19 | -0.07 | -0.08 | -0.08 | 0.25 | 0.23 | 0.53 | -0.02 | 0.02 | -0.03 | 2.036 | 0.084 | 3.39 | 11.7 |
| 4.1 | 4.14 | 4.09 | 3.96 | -0.05 | -0.04 | -0.04 | 0.28 | 0.25 | 0.66 | -0.03 | -0.04 | -0.01 | 2.019 | 0.098 | 4.07 | 11.5 |
| 4.2 | 4.22 | 4.13 | 3.95 | -0.03 | 0.00 | -0.05 | 0.21 | 0.21 | 0.47 | -0.01 | -0.01 | 0.00 | 2.026 | 0.073 | 3.12 | 11.6 |
| 4.3 | 4.36 | 4.26 | 4.16 | -0.03 | -0.02 | -0.03 | 0.20 | 0.17 | 0.51 | 0.01 | 0.03 | 0.02 | 2.065 | 0.071 | 3.09 | 12.1 |
| 4.4 | 4.52 | 4.42 | 4.21 | -0.04 | -0.04 | -0.08 | 0.27 | 0.24 | 0.69 | 0.02 | 0.00 | 0.05 | 2.097 | 0.095 | 4.26 | 12.7 |
| 4.5 | 4.64 | 4.49 | 4.20 | -0.05 | -0.04 | -0.12 | 0.48 | 0.41 | 0.89 | 0.03 | 0.02 | 0.01 | 2.112 | 0.140 | 6.40 | 13.0 |
| 4.6 | 4.52 | 4.41 | 3.91 | -0.08 | -0.07 | -0.08 | 0.62 | 0.44 | 1.00 | 0.02 | -0.04 | -0.06 | 2.075 | 0.165 | 7.68 | 12.5 |
| 4.7 | 4.53 | 4.54 | 3.83 | -0.08 | 0.01 | -0.02 | 0.58 | 0.36 | 0.71 | 0.01 | -0.07 | 0.00 | 2.078 | 0.133 | 6.33 | 12.4 |
| 4.8 | 4.53 | 4.73 | 4.03 | -0.09 | 0.07 | -0.07 | 0.64 | 0.44 | 0.68 | 0.00 | 0.00 | 0.04 | 2.109 | 0.139 | 6.78 | 12.9 |
| 4.9 | 4.56 | 4.92 | 4.06 | -0.09 | 0.01 | -0.10 | 0.61 | 0.64 | 0.75 | -0.03 | 0.09 | 0.00 | 2.130 | 0.156 | 7.74 | 13.2 |
| 5.0 | 4.62 | 4.89 | 4.11 | -0.07 | -0.06 | -0.05 | 0.61 | 0.97 | 0.69 | -0.04 | 0.07 | -0.02 | 2.138 | 0.177 | 8.96 | 13.4 |
| 5.1 | 4.77 | 4.70 | 4.35 | -0.04 | -0.08 | -0.04 | 0.58 | 1.06 | 0.75 | -0.02 | 0.01 | 0.06 | 2.154 | 0.185 | 9.57 | 13.7 |
| 5.2 | 5.00 | 4.63 | 4.38 | -0.05 | -0.03 | -0.16 | 0.70 | 0.95 | 1.04 | 0.00 | -0.03 | 0.07 | 2.171 | 0.206 | 10.88 | 14.0 |
| 5.3 | 5.11 | 4.88 | 4.26 | -0.03 | 0.00 | -0.17 | 1.00 | 0.95 | 1.11 | -0.01 | 0.03 | -0.02 | 2.191 | 0.233 | 12.50 | 14.4 |
| 5.4 | 4.97 | 4.97 | 4.30 | -0.05 | -0.06 | -0.14 | 1.22 | 1.21 | 1.12 | 0.07 | 0.07 | -0.03 | 2.195 | 0.270 | 14.77 | 14.6 |
| 5.5 | 4.90 | 5.01 | 4.33 | -0.18 | -0.13 | -0.20 | 1.26 | 1.48 | 1.30 | 0.01 | 0.00 | -0.03 | 2.200 | 0.306 | 17.04 | 14.8 |
| 5.6 | 4.79 | 4.63 | 4.14 | -0.08 | -0.06 | -0.19 | 1.32 | 1.77 | 1.40 | -0.09 | -0.08 | -0.17 | 2.154 | 0.348 | 19.75 | 14.4 |
| 5.7 | 4.81 | 4.44 | 4.11 | -0.06 | 0.03 | -0.07 | 1.15 | 1.48 | 1.24 | 0.02 | -0.03 | -0.18 | 2.132 | 0.302 | 17.44 | 13.9 |
| 5.8 | 5.07 | 4.60 | 4.26 | -0.12 | -0.03 | -0.02 | 1.17 | 1.40 | 1.30 | -0.02 | 0.03 | -0.14 | 2.176 | 0.296 | 17.41 | 14.5 |
| 5.9 | 5.29 | 4.67 | 4.24 | -0.12 | -0.04 | 0.01 | 1.38 | 1.45 | 1.43 | -0.02 | 0.00 | -0.08 | 2.199 | 0.323 | 19.30 | 14.9 |
| 6.0 | 5.28 | 4.82 | 4.23 | -0.14 | -0.04 | -0.04 | 1.71 | 1.43 | 1.45 | -0.08 | 0.02 | -0.05 | 2.213 | 0.346 | 21.02 | 15.2 |
| 6.1 | 5.21 | 5.06 | 4.27 | -0.09 | -0.08 | -0.05 | 1.77 | 1.63 | 1.48 | -0.08 | 0.01 | -0.07 | 2.232 | 0.364 | 22.52 | 15.6 |
| 6.2 | 5.46 | 5.07 | 4.36 | -0.10 | -0.08 | -0.03 | 1.96 | 2.00 | 1.59 | -0.09 | -0.04 | -0.09 | 2.265 | 0.409 | 25.68 | 16.3 |
| 6.3 | 5.33 | 4.94 | 4.34 | -0.07 | -0.04 | -0.03 | 2.53 | 2.18 | 1.77 | -0.08 | -0.04 | -0.07 | 2.258 | 0.478 | 30.52 | 16.6 |
| 6.4 | 4.88 | 4.95 | 4.28 | -0.09 | -0.08 | 0.00 | 2.58 | 2.37 | 1.84 | -0.15 | -0.04 | -0.08 | 2.228 | 0.508 | 32.93 | 16.5 |
| 6.5 | 4.86 | 4.77 | 4.31 | 0.08 | -0.04 | -0.01 | 2.49 | 2.74 | 1.97 | -0.11 | -0.16 | -0.01 | 2.222 | 0.540 | 35.59 | 16.7 |
| 6.6 | 4.88 | 4.34 | 4.16 | -0.02 | 0.15 | -0.08 | 2.62 | 2.80 | 2.10 | 0.04 | -0.13 | -0.06 | 2.188 | 0.573 | 38.31 | 16.6 |
| 6.7 | 4.85 | 4.15 | 4.12 | -0.08 | 0.18 | -0.01 | 2.79 | 2.60 | 2.09 | -0.07 | 0.06 | -0.12 | 2.169 | 0.575 | 39.02 | 16.3 |
| 6.8 | 4.73 | 4.23 | 4.13 | 0.00 | 0.05 | 0.04 | 3.04 | 2.50 | 2.23 | -0.06 | 0.19 | -0.06 | 2.172 | 0.596 | 41.09 | 16.6 |
| 6.9 | 4.41 | 4.28 | 3.98 | -0.02 | -0.13 | 0.05 | 3.19 | 2.68 | 2.32 | 0.03 | 0.16 | -0.05 | 2.151 | 0.635 | 44.41 | 16.7 |
| 7.0 | 4.13 | 4.03 | 3.91 | -0.13 | -0.17 | 0.06 | 3.14 | 2.78 | 2.33 | 0.05 | -0.02 | 0.08 | 2.109 | 0.652 | 46.26 | 16.4 |
| 7.1 | 3.95 | 3.90 | 3.86 | -0.19 | -0.07 | -0.09 | 2.97 | 2.62 | 2.35 | -0.05 | -0.06 | 0.12 | 2.076 | 0.637 | 45.87 | 15.9 |
| 7.2 | 4.00 | 4.02 | 3.83 | -0.15 | -0.03 | -0.17 | 2.77 | 2.51 | 2.37 | -0.13 | -0.07 | 0.02 | 2.081 | 0.613 | 44.76 | 15.6 |
| 7.3 | 4.15 | 4.14 | 3.82 | -0.10 | 0.04 | -0.12 | 2.78 | 2.66 | 2.43 | -0.15 | -0.05 | -0.07 | 2.104 | 0.623 | 46.13 | 16.0 |
| 7.4 | 4.26 | 4.06 | 3.83 | -0.05 | 0.07 | -0.10 | 2.89 | 2.81 | 2.49 | -0.18 | 0.04 | -0.05 | 2.114 | 0.646 | 48.44 | 16.4 |
| 7.5 | 4.31 | 4.01 | 3.80 | 0.02 | 0.01 | -0.11 | 3.11 | 2.82 | 2.66 | -0.11 | 0.09 | -0.07 | 2.120 | 0.675 | 51.32 | 16.8 |
| 7.6 | 4.20 | 4.05 | 3.61 | -0.07 | -0.05 | -0.09 | 3.41 | 2.96 | 2.77 | -0.06 | 0.08 | -0.11 | 2.114 | 0.721 | 55.50 | 17.2 |
| 7.7 | 3.92 | 3.89 | 3.50 | -0.10 | -0.05 | -0.05 | 3.52 | 3.07 | 2.73 | -0.17 | 0.03 | -0.10 | 2.080 | 0.746 | 58.25 | 17.1 |
| 7.8 | 3.72 | 3.87 | 3.46 | 0.02 | -0.02 | -0.05 | 3.54 | 3.04 | 2.77 | -0.22 | 0.06 | -0.08 | 2.063 | 0.756 | 59.76 | 17.1 |
| 7.9 | 3.58 | 3.94 | 3.38 | 0.09 | -0.06 | -0.07 | 3.48 | 3.17 | 2.83 | -0.12 | 0.09 | -0.08 | 2.056 | 0.769 | 61.56 | 17.2 |
| 8.0 | 3.46 | 3.82 | 3.27 | 0.07 | -0.09 | -0.06 | 3.47 | 3.47 | 2.89 | -0.05 | 0.10 | -0.10 | 2.040 | 0.803 | 65.13 | 17.5 |
| 8.1 | 3.42 | 3.52 | 3.12 | 0.01 | -0.15 | -0.05 | 3.38 | 3.51 | 2.87 | -0.01 | 0.08 | -0.12 | 2.003 | 0.812 | 66.69 | 17.2 |
| 8.2 | 3.46 | 3.44 | 3.09 | -0.05 | -0.16 | -0.02 | 3.41 | 3.47 | 2.77 | -0.04 | 0.05 | -0.10 | 1.995 | 0.807 | 67.03 | 17.0 |
| 8.3 | 3.45 | 3.30 | 3.14 | -0.05 | -0.19 | -0.04 | 3.52 | 3.56 | 2.84 | -0.09 | 0.03 | -0.07 | 1.996 | 0.829 | 69.70 | 17.3 |
| 8.4 | 3.36 | 3.16 | 3.05 | 0.01 | -0.24 | -0.08 | 3.65 | 3.53 | 2.97 | -0.09 | -0.02 | -0.09 | 1.980 | 0.854 | 72.70 | 17.6 |
| 8.5 | 3.20 | 3.10 | 2.85 | -0.03 | -0.20 | -0.04 | 3.78 | 3.54 | 3.01 | -0.03 | -0.15 | -0.16 | 1.955 | 0.880 | 75.82 | 17.7 |
| 8.6 | 2.97 | 3.00 | 2.72 | -0.10 | -0.06 | 0.00 | 3.79 | 3.61 | 2.88 | -0.10 | -0.13 | -0.11 | 1.922 | 0.892 | 77.77 | 17.6 |
| 8.7 | 2.81 | 2.78 | 2.72 | -0.04 | -0.09 | -0.02 | 3.76 | 3.64 | 2.84 | -0.17 | -0.03 | -0.12 | 1.893 | 0.901 | 79.49 | 17.5 |
| 8.8 | 2.65 | 2.65 | 2.66 | 0.03 | -0.16 | 0.03 | 3.67 | 3.52 | 2.85 | -0.14 | -0.11 | -0.14 | 1.860 | 0.899 | 80.17 | 17.2 |
| 8.9 | 2.62 | 2.59 | 2.58 | -0.01 | -0.06 | 0.05 | 3.57 | 3.48 | 2.81 | -0.11 | -0.14 | -0.10 | 1.842 | 0.892 | 80.49 | 16.9 |
| 9.0 | 2.57 | 2.53 | 2.58 | 0.02 | -0.05 | 0.05 | 3.59 | 3.40 | 2.75 | -0.16 | -0.06 | -0.09 | 1.830 | 0.887 | 80.94 | 16.8 |
| 9.1 | 2.47 | 2.52 | 2.57 | 0.06 | -0.12 | 0.08 | 3.58 | 3.40 | 2.79 | -0.13 | -0.06 | -0.04 | 1.822 | 0.894 | 82.44 | 16.8 |
| 9.2 | 2.36 | 2.46 | 2.51 | 0.06 | -0.11 | 0.03 | 3.58 | 3.41 | 2.78 | -0.13 | -0.14 | 0.02 | 1.805 | 0.902 | 84.14 | 16.8 |
| 9.3 | 2.19 | 2.39 | 2.48 | 0.11 | -0.07 | -0.04 | 3.49 | 3.43 | 2.80 | -0.11 | -0.14 | 0.01 | 1.782 | 0.909 | 85.66 | 16.8 |
| 9.4 | 2.13 | 2.27 | 2.36 | 0.10 | -0.05 | -0.07 | 3.32 | 3.43 | 2.79 | -0.05 | -0.16 | -0.04 | 1.753 | 0.907 | 86.40 | 16.5 |
| 9.5 | 2.18 | 2.17 | 2.31 | 0.06 | 0.02 | -0.07 | 3.18 | 3.36 | 2.65 | -0.02 | -0.14 | -0.09 | 1.732 | 0.885 | 85.20 | 16.0 |
| 9.6 | 2.28 | 2.11 | 2.39 | 0.04 | 0.02 | -0.02 | 3.15 | 3.30 | 2.59 | -0.05 | -0.08 | -0.10 | 1.736 | 0.868 | 84.46 | 15.7 |
| 9.7 | 2.31 | 2.05 | 2.44 | 0.05 | 0.00 | -0.03 | 3.21 | 3.23 | 2.67 | -0.05 | -0.06 | -0.06 | 1.740 | 0.872 | 85.74 | 15.9 |
| 9.8 | 2.28 | 2.08 | 2.35 | 0.06 | -0.06 | -0.05 | 3.21 | 3.13 | 2.69 | -0.05 | -0.04 | -0.10 | 1.730 | 0.870 | 86.42 | 15.7 |
| 9.9 | 2.29 | 2.16 | 2.35 | 0.08 | -0.08 | -0.01 | 3.21 | 3.14 | 2.61 | -0.03 | -0.12 | -0.12 | 1.735 | 0.862 | 86.45 | 15.6 |
| 10.0 | 2.34 | 2.15 | 2.45 | 0.07 | -0.02 | 0.00 | 3.23 | 3.28 | 2.61 | 0.02 | -0.13 | -0.08 | 1.751 | 0.867 | 87.92 | 15.8 |
| 10.1 | 2.35 | 1.97 | 2.52 | 0.01 | 0.02 | -0.03 | 3.36 | 3.31 | 2.72 | 0.04 | -0.10 | -0.08 | 1.754 | 0.893 | 91.39 | 16.4 |
| 10.2 | 2.28 | 1.91 | 2.46 | -0.04 | 0.00 | -0.01 | 3.47 | 3.22 | 2.90 | 0.02 | -0.03 | -0.12 | 1.747 | 0.915 | 94.58 | 16.7 |
| 10.3 | 2.10 | 1.87 | 2.30 | -0.05 | -0.07 | 0.01 | 3.52 | 3.20 | 2.92 | -0.05 | -0.03 | -0.08 | 1.721 | 0.934 | 97.51 | 16.8 |
| 10.4 | 2.07 | 1.87 | 2.28 | -0.01 | -0.12 | -0.06 | 3.41 | 3.16 | 2.92 | -0.06 | -0.08 | -0.05 | 1.711 | 0.924 | 97.43 | 16.6 |
| 10.5 | 2.11 | 1.82 | 2.19 | -0.01 | -0.11 | -0.10 | 3.51 | 3.19 | 2.97 | -0.06 | -0.16 | -0.17 | 1.711 | 0.942 | 100.23 | 16.9 |
| 10.6 | 2.00 | 1.80 | 2.14 | 0.01 | -0.05 | 0.01 | 3.63 | 3.11 | 2.94 | -0.07 | -0.21 | -0.22 | 1.698 | 0.950 | 102.07 | 17.0 |
| 10.7 | 1.89 | 1.91 | 2.12 | 0.01 | 0.00 | 0.04 | 3.62 | 3.17 | 2.98 | -0.02 | -0.19 | -0.17 | 1.699 | 0.958 | 103.87 | 17.1 |
| 10.8 | 1.82 | 1.81 | 2.09 | -0.07 | 0.02 | 0.06 | 3.77 | 3.37 | 3.00 | -0.06 | -0.21 | -0.18 | 1.701 | 0.992 | 108.64 | 17.8 |
| 10.9 | 1.53 | 1.61 | 2.06 | -0.04 | 0.08 | 0.08 | 3.79 | 3.37 | 3.11 | -0.13 | -0.18 | -0.13 | 1.669 | 1.026 | 113.32 | 18.4 |
| 11.0 | 1.39 | 1.53 | 1.92 | 0.00 | 0.10 | 0.06 | 3.66 | 3.36 | 3.19 | -0.16 | -0.14 | -0.14 | 1.640 | 1.038 | 115.72 | 18.5 |
| 11.1 | 1.29 | 1.34 | 1.80 | 0.07 | 0.09 | 0.09 | 3.66 | 3.35 | 3.23 | -0.15 | -0.10 | -0.13 | 1.612 | 1.059 | 119.15 | 18.9 |
| 11.2 | 1.06 | 1.25 | 1.59 | 0.11 | 0.10 | 0.07 | 3.56 | 3.21 | 3.30 | -0.12 | -0.08 | -0.12 | 1.565 | 1.073 | 121.75 | 19.1 |
| 11.3 | 0.98 | 1.19 | 1.34 | 0.12 | 0.05 | 0.10 | 3.30 | 3.17 | 3.20 | -0.05 | -0.03 | -0.13 | 1.517 | 1.063 | 121.75 | 18.8 |
| 11.4 | 1.12 | 1.11 | 1.22 | 0.05 | 0.00 | 0.11 | 3.17 | 3.07 | 3.03 | -0.03 | -0.09 | -0.11 | 1.491 | 1.036 | 119.75 | 18.1 |
| 11.5 | 1.13 | 1.07 | 1.16 | 0.06 | 0.05 | 0.11 | 3.28 | 2.97 | 2.90 | -0.08 | -0.12 | -0.12 | 1.478 | 1.032 | 120.27 | 17.9 |
| 11.6 | 0.98 | 1.07 | 1.10 | 0.09 | 0.06 | 0.14 | 3.26 | 2.86 | 2.78 | -0.06 | -0.10 | -0.13 | 1.448 | 1.024 | 120.36 | 17.7 |
| 11.7 | 0.91 | 1.14 | 1.08 | 0.08 | 0.05 | 0.19 | 3.13 | 2.79 | 2.64 | -0.04 | -0.10 | -0.11 | 1.428 | 0.999 | 118.48 | 17.2 |
| 11.8 | 0.90 | 1.18 | 1.09 | 0.08 | 0.07 | 0.22 | 3.06 | 2.84 | 2.51 | -0.03 | -0.13 | -0.03 | 1.424 | 0.985 | 117.83 | 16.8 |
| 11.9 | 0.88 | 1.11 | 1.14 | 0.06 | 0.14 | 0.19 | 3.02 | 2.87 | 2.42 | -0.03 | -0.13 | 0.03 | 1.414 | 0.979 | 118.11 | 16.7 |
| 12.0 | 0.82 | 1.01 | 1.16 | 0.08 | 0.16 | 0.13 | 2.95 | 2.82 | 2.36 | -0.05 | -0.04 | 0.08 | 1.393 | 0.973 | 118.29 | 16.5 |
| 12.1 | 0.85 | 1.01 | 1.21 | 0.09 | 0.11 | 0.04 | 2.84 | 2.71 | 2.27 | 0.00 | -0.01 | 0.07 | 1.383 | 0.943 | 115.60 | 15.8 |
| 12.5 | 0.82 | 0.95 | 1.50 | 0.01 | 0.00 | 0.08 | 2.76 | 2.64 | 2.22 | -0.06 | -0.03 | -0.05 | 1.388 | 0.916 | 116.02 | 15.3 |
| 13.0 | 0.65 | 0.96 | 1.64 | 0.15 | 0.15 | 0.11 | 2.84 | 2.54 | 2.49 | 0.00 | 0.01 | 0.09 | 1.400 | 0.938 | 123.53 | 16.1 |
| 13.5 | 0.61 | 0.72 | 1.13 | 0.00 | 0.04 | 0.10 | 2.46 | 2.57 | 2.93 | 0.06 | -0.01 | 0.02 | 1.340 | 0.990 | 135.41 | 17.1 |
| 14.0 | 0.50 | 0.51 | 0.78 | 0.03 | 0.14 | 0.03 | 2.45 | 2.42 | 2.67 | 0.05 | -0.07 | -0.04 | 1.260 | 0.996 | 141.38 | 17.4 |
| 14.5 | 0.31 | 0.52 | 0.52 | 0.06 | 0.04 | 0.07 | 2.21 | 2.19 | 2.52 | -0.02 | 0.04 | -0.01 | 1.183 | 0.975 | 143.22 | 17.3 |
| 15.0 | 0.31 | 0.55 | 0.44 | 0.03 | 0.09 | 0.01 | 2.07 | 2.07 | 2.08 | 0.12 | 0.05 | 0.06 | 1.130 | 0.917 | 139.44 | 16.0 |
| 15.5 | 0.50 | 0.55 | 0.56 | -0.03 | 0.02 | 0.04 | 1.98 | 2.01 | 1.93 | 0.05 | 0.07 | 0.06 | 1.136 | 0.869 | 136.48 | 14.5 |
| 16.0 | 0.49 | 0.43 | 0.53 | -0.03 | 0.03 | -0.02 | 1.88 | 1.92 | 1.92 | -0.02 | 0.07 | 0.04 | 1.106 | 0.861 | 139.59 | 14.5 |
| 16.5 | 0.51 | 0.52 | 0.54 | -0.04 | -0.05 | -0.02 | 1.94 | 1.83 | 1.85 | -0.05 | 0.02 | -0.05 | 1.111 | 0.843 | 140.98 | 14.0 |
| 17.0 | 0.39 | 0.44 | 0.58 | 0.01 | -0.03 | 0.03 | 2.02 | 1.99 | 1.91 | -0.05 | -0.01 | -0.07 | 1.118 | 0.882 | 151.91 | 15.0 |
| 17.5 | 0.13 | 0.25 | 0.34 | 0.01 | 0.00 | -0.01 | 1.92 | 1.97 | 1.95 | -0.05 | -0.06 | -0.05 | 1.049 | 0.926 | 164.29 | 17.0 |
| 18.0 | -0.03 | 0.11 | 0.18 | 0.03 | 0.04 | 0.02 | 1.84 | 1.81 | 1.81 | -0.04 | -0.03 | -0.01 | 0.977 | 0.931 | 169.90 | 18.2 |
| 18.5 | -0.14 | -0.05 | 0.06 | 0.07 | 0.07 | 0.10 | 1.63 | 1.72 | 1.68 | -0.03 | 0.00 | -0.02 | 0.903 | 0.928 | 174.07 | 19.5 |
| 19.0 | -0.17 | -0.03 | 0.03 | 0.06 | 0.05 | 0.06 | 1.43 | 1.47 | 1.55 | 0.02 | 0.03 | 0.06 | 0.846 | 0.878 | 168.99 | 19.2 |
| 19.5 | -0.21 | -0.07 | 0.01 | 0.00 | 0.03 | 0.00 | 1.31 | 1.38 | 1.42 | -0.01 | 0.05 | 0.04 | 0.802 | 0.855 | 168.93 | 19.5 |
| 20.0 | -0.20 | -0.13 | 0.01 | 0.03 | -0.01 | -0.01 | 1.11 | 1.26 | 1.27 | -0.02 | 0.02 | 0.04 | 0.745 | 0.814 | 164.91 | 19.8 |
| 20.5 | -0.10 | -0.11 | 0.00 | 0.05 | 0.01 | -0.01 | 1.01 | 1.06 | 1.19 | -0.02 | 0.00 | 0.00 | 0.714 | 0.762 | 158.29 | 19.0 |
| 21.0 | -0.04 | -0.03 | -0.02 | 0.03 | 0.01 | 0.00 | 0.89 | 0.97 | 1.11 | 0.03 | 0.03 | 0.03 | 0.692 | 0.714 | 151.92 | 18.0 |
| 21.5 | 0.00 | 0.04 | 0.01 | 0.04 | 0.00 | -0.01 | 0.87 | 0.91 | 1.02 | 0.02 | 0.01 | -0.01 | 0.688 | 0.676 | 147.24 | 16.8 |
| 22.0 | 0.05 | 0.03 | 0.01 | 0.05 | -0.02 | 0.01 | 0.80 | 0.89 | 0.94 | -0.01 | 0.00 | -0.01 | 0.674 | 0.651 | 145.16 | 16.4 |
| 22.5 | 0.06 | 0.05 | 0.03 | 0.05 | -0.04 | 0.01 | 0.80 | 0.86 | 0.87 | 0.04 | 0.00 | 0.01 | 0.667 | 0.631 | 143.91 | 16.1 |
| 23.0 | 0.04 | 0.01 | 0.01 | 0.01 | 0.00 | 0.04 | 0.75 | 0.77 | 0.80 | 0.03 | -0.01 | 0.02 | 0.630 | 0.613 | 142.87 | 16.9 |
| 23.5 | 0.03 | 0.02 | 0.06 | 0.01 | -0.02 | 0.02 | 0.67 | 0.71 | 0.74 | 0.02 | -0.01 | 0.01 | 0.609 | 0.579 | 137.90 | 16.7 |
| 24.0 | 0.06 | 0.05 | 0.05 | 0.02 | 0.01 | 0.01 | 0.62 | 0.66 | 0.66 | 0.01 | -0.01 | 0.02 | 0.592 | 0.546 | 132.82 | 16.4 |

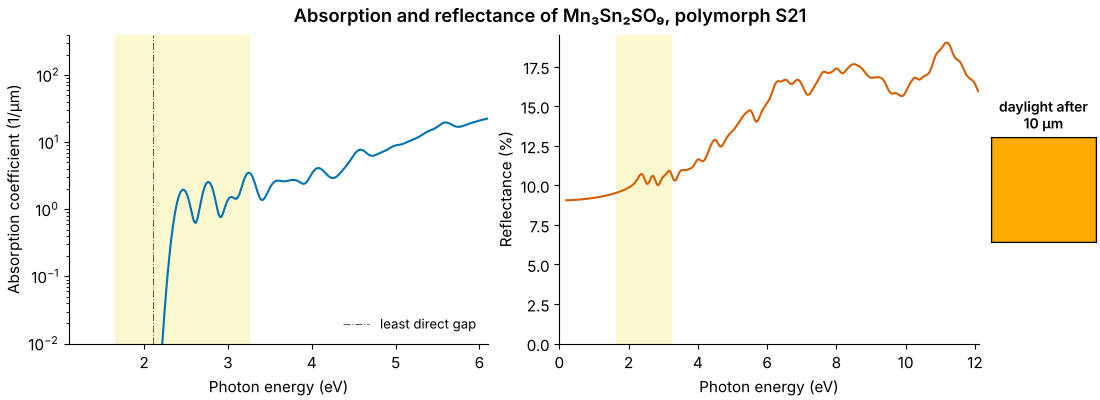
The absorption coefficient of the mean permittivity (left), and the reflectance face on as a mean over polarisations, smoothed by 0.05 eV (middle), moved up by 0.97 eV to HSE06's gap. Yellow marks the visible range. The square is the colour of daylight after 10 µm of the crystal, with no loss to reflection.

Daylight that has passed 10 µm of the crystal has the CIELAB coordinates L* 81, a* 36, b* 136, which is yellow. With no shift it has L* 0, a* 1, b* 0, which is black. Daylight and the eye are the CIE's standards, D65 and the observer of 1931.

These are the most prominent peaks of the mean ε₂ between bands below 12 eV, after smoothing by 0.1 eV. The shares are those of the transitions within 0.25 eV of each, by the shells on which they start and end.

| Energy (eV) | ε₂ | Largest shares |
| --- | --- | --- |
| 8.56 | 3.42 | O p → Mn d 36%, Mn d → Mn d 16% and O p → O p 12% |
| 10.98 | 3.41 | O p → Mn d 25% and O p → O p 15% |

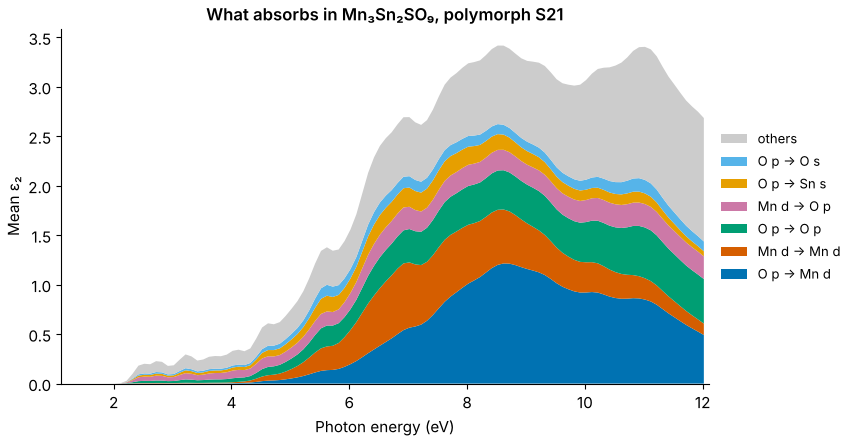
The mean ε₂, moved up by 0.97 eV to HSE06's gap, smoothed by 0.1 eV and split by the shells on which its transitions start and end. The shares are those at the coarser mesh's points, by the states' weights in the atoms' spheres.

#### Energy loss and films

A fast electron loses energy in proportion to −Im(1/ε), which peaks at a plasmon, where ε₁ passes through zero. A peak at which ε₁ stays far from zero comes from transitions between bands, and the main plasmon can lie above the range shown. Local fields, which are left out, move such peaks, and transitions above 30 eV count here only by their static part. The curve is highest near the end of its range, and isn't reliable there, since local fields can damp such a rise strongly and the calculated bands are running out.

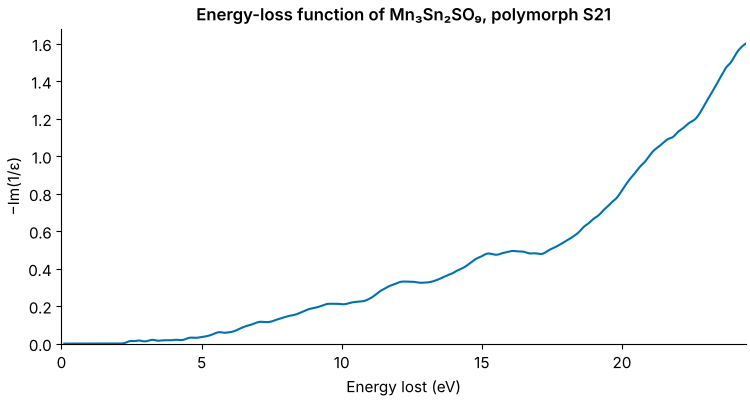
The loss function of the mean permittivity, as fast electrons would see it at small angles, moved up by 0.97 eV to HSE06's gap, smoothed by 0.1 eV.

A free-standing film of thickness d passes the share |(1 − r²) e^(iδ) / (1 − r² e^(2iδ))|² of the light, with r = (√ε − 1)/(√ε + 1) and δ = 2π √ε d/λ. The table gives it in %, for the mean permittivity.

| Wavelength (nm) | 50 nm | 200 nm | 1000 nm |
| --- | --- | --- | --- |
| 193 | 13.9 | 0.1 | 0.0 |
| 248 | 55.2 | 12.0 | 0.0 |
| 355 | 60.4 | 52.8 | 10.8 |
| 405 | 61.5 | 69.2 | 17.6 |
| 486 | 66.0 | 57.0 | 28.1 |
| 589 | 73.5 | 75.0 | 67.2 |
| 656 | 77.0 | 89.8 | 87.2 |
| 1064 | 88.9 | 77.6 | 69.1 |
| 1550 | 94.3 | 69.4 | 71.0 |
| 2500 | 97.7 | 77.8 | 69.5 |

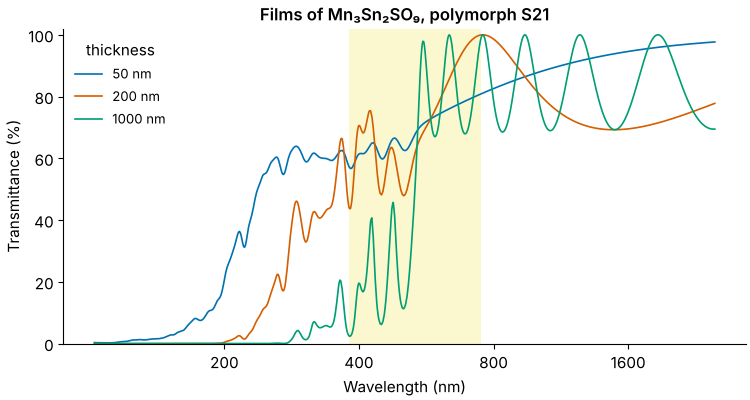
The transmittance of free-standing films of fine grains, with their interference fringes, moved up by 0.97 eV to HSE06's gap. Yellow marks the visible range.

#### Refractive index

Under the gap the principal indices are the roots of the tensor's eigenvalues, and the birefringence is the greatest less the least. The lattice's part, which lowers the index in the infrared, is left out.

| Wavelength (nm) | Least | Middle | Greatest | Mean | Birefringence |
| --- | --- | --- | --- | --- | --- |
| 656 | 1.869 | 1.915 | 1.935 | 1.906 | 0.066 |
| 1064 | 1.841 | 1.882 | 1.903 | 1.875 | 0.062 |
| 1550 | 1.833 | 1.874 | 1.895 | 1.867 | 0.062 |
| 2500 | 1.829 | 1.869 | 1.890 | 1.863 | 0.062 |
| 5000 | 1.827 | 1.867 | 1.888 | 1.861 | 0.061 |

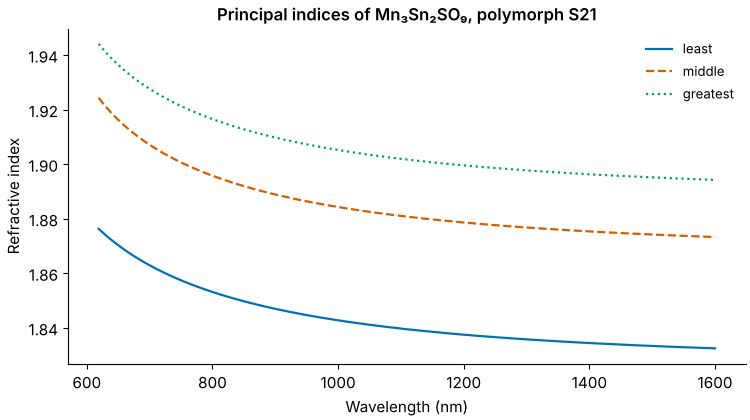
The three principal refractive indices where the crystal doesn't absorb by direct transitions, moved up by 0.97 eV to HSE06's gap. The lattice's part is left out.

Up to 1.58 eV the mean permittivity fits Sellmeier's form n² = 2.7669 + 0.6945 λ²/(λ² − 0.08452), with λ in µm, and misses by 5.8e-05 as a root mean square. From it come the group index, n − λ dn/dλ, and the dispersion of the group velocity, λ³/(2πc²) d²n/dλ². The lattice's part, which turns the dispersion negative in the infrared, is left out.

| Wavelength (nm) | Index | Group index | Dispersion (fs²/mm) |
| --- | --- | --- | --- |
| 1064 | 1.875 | 1.908 | 201 |
| 1550 | 1.867 | 1.881 | 121 |
| 2500 | 1.863 | 1.868 | 70 |

#### As a solar absorber

A film of thickness d with a mirror behind it absorbs the share 1 − exp(−2αd) of each energy in the standard spectrum AM1.5G (ASTM G173, 1000 W/m²), which gives its short-circuit current J. Its dark current is taken as the emission of a perfect absorber with its gap of 2.1037 eV, without spin–orbit coupling, at 300 K: J₀ = 2πq (kT)³ (x² + 2x + 2) exp(−x)/(h³c²) = 8.48e-30 mA/cm², with q the electron's charge and x the gap over kT. So a weak edge lowers the current, and isn't allowed to raise the open-circuit voltage, V = kT ln(J/J₀ + 1)/q. The efficiency is the greatest power on the diode's curve, J × V × the fill factor, over the sunlight's. All the sunlight above the gap would give 12.4 mA/cm² and 20.6%, which is Shockley and Queisser's limit. Defects, reflection and transport are left out.

| Thickness (nm) | J (mA/cm²) | Share of the light above the gap (%) | V (V) | Fill factor | Efficiency (%) |
| --- | --- | --- | --- | --- | --- |
| 50 | 1.22 | 10 | 1.736 | 0.923 | 2.0 |
| 100 | 2.25 | 18 | 1.751 | 0.924 | 3.6 |
| 200 | 3.84 | 31 | 1.765 | 0.924 | 6.3 |
| 500 | 6.48 | 52 | 1.779 | 0.925 | 10.7 |
| 1000 | 8.09 | 65 | 1.785 | 0.925 | 13.3 |
| 2000 | 8.97 | 72 | 1.787 | 0.925 | 14.8 |
| 5000 | 9.53 | 77 | 1.789 | 0.925 | 15.8 |

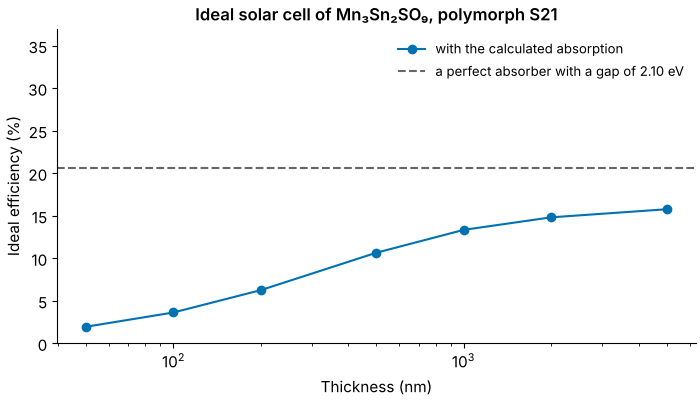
An ideal solar cell's efficiency against the film's thickness, with two passes of the light and a perfect absorber's dark current.

#### Error bars

Each value was found again from the coarser mesh's spectrum, and with the gap raised by its own error bar. Its error bar is the root of the sum of the two changes' squares. That covers the sampling of the Brillouin zone alone. The last column has each value with r²SCAN+rVV10+U's own gap, and so shows how much it hangs on the functional. Neither covers excitons, local fields or the lattice's motion.

|  | Finer mesh | Coarser mesh | Gap raised by its error bar | ± | With no shift |
| --- | --- | --- | --- | --- | --- |
| Mean electronic permittivity after the shift | 3.461 | 3.444 | 3.453 | 0.019 | 3.769 |
| Least principal permittivity | 3.335 | 3.312 | 3.328 | 0.025 | 3.626 |
| Greatest principal permittivity | 3.564 | 3.558 | 3.555 | 0.010 | 3.883 |
| Mean index at 1064 nm | 1.8753 | 1.8699 | 1.8728 | 0.0060 | – |
| Birefringence at 1064 nm without local fields | 0.0623 | 0.0672 | 0.0621 | 0.0049 | – |
| Energy at which absorption first reaches 1 per µm (eV) | 2.377 | 2.571 | 2.407 | 0.197 | 1.455 |
| Absorption 0.5 eV above the least direct gap (1/µm) | 0.63 | 1.64 | 0.63 | 1.01 | 0.38 |
| Absorption 1 eV above the least direct gap (1/µm) | 1.44 | 0.79 | 1.45 | 0.65 | 0.97 |
| Ideal solar efficiency of a 500 nm film (%) | 10.66 | 7.94 | 10.27 | 2.74 | 16.99 |
| Ideal solar efficiency of a 2 µm film (%) | 14.82 | 10.22 | 14.26 | 4.64 | 25.72 |
| Solar limit of a perfect absorber with the same gap (%) | 20.61 | 20.61 | 19.96 | 0.66 | 33.46 |
| Reflectance at 589 nm (%) | 10.00 | 9.81 | 9.93 | 0.20 | 11.22 |

The error bar of HSE06's gaps is the 0.0309 eV between its two meshes, and covers the mesh alone.

#### Limits

The shift rests on HSE06. Another hybrid can give another gap, which the error bars don't cover.

Local fields differ between the axes, so they can change the birefringence by far more than its error bar here. A self-consistent response to a field includes them, and this spectrum doesn't.

Gaussians at a few k-points give the absorption just above the edge as separate bumps, and what they spill under the least direct gap is cut from ε₂ but kept in ε₁. So the onset and any thin film's efficiency are rough.

Transitions within an open shell (d–d or f–f), which are weak but can set a crystal's colour, aren't described by independent electrons. Nor are the multiplets and the pull of a hole left in such a shell, so an edge that starts on one is rough.



Further known sources of error: the limited number of empty bands.

## Carrier masses of Mn3Sn2SO9 (S21)

The bands are VASP's, in r²SCAN, with a Hubbard U where the polymorph has one.

The values are those of state S21, which stands for the polymorph.

### The bands

The cell, in Å, is the one relaxed in r²SCAN+rVV10, with 30 atoms. Tensors below are in its Cartesian frame, directions in square brackets are the nearest short multiples of its vectors, within 8°, and k-points are fractions of its reciprocal vectors.

```
    5.5040    -0.0059    -0.0247
    0.0029     6.1105    -0.0265
    0.2077     0.0405    11.3836
```

The density was found in r²SCAN+U without spin–orbit coupling, in VASP, with plane waves to 500 eV on a 5×4×3 mesh. rVV10, which serves the forces, is left out. U − J is 1.7 eV on Mn d, as fixed by matching HSE06's moment in this compound. The moments were started opposed, as in the lowest of the calculated orders that fit this cell, and the cell ended with 0.0 μB. That state is kept at every temperature.

VASP printed these iterations, with the energy, its change and the residuals:

```
       N       E                     dE             d eps       ncg     rms          rms(c)
DAV:   1     0.818535368347E+04    0.81854E+04   -0.79272E+04 36312   0.861E+03
DAV:   2     0.332874837997E+04   -0.48566E+04   -0.43531E+04 29720   0.244E+03
DAV:   3     0.700630899828E+03   -0.26281E+04   -0.25105E+04 34512   0.105E+03
DAV:   4    -0.137178964828E+03   -0.83781E+03   -0.77527E+03 38216   0.732E+02
DAV:   5    -0.382207134953E+03   -0.24503E+03   -0.23226E+03 38896   0.528E+02
DAV:   6    -0.454896493785E+03   -0.72689E+02   -0.70286E+02 39664   0.308E+02    0.568E+01
DAV:   7    -0.369501016659E+03    0.85395E+02   -0.26025E+02 38480   0.211E+02    0.354E+01
DAV:   8    -0.366696693536E+03    0.28043E+01   -0.91058E+01 39680   0.137E+02    0.243E+01
DAV:   9    -0.368427206701E+03   -0.17305E+01   -0.63119E+01 39680   0.117E+02    0.146E+01
DAV:  10    -0.369714253121E+03   -0.12870E+01   -0.21856E+01 38360   0.914E+01    0.121E+01
DAV:  11    -0.370515986854E+03   -0.80173E+00   -0.58779E+00 39184   0.291E+01    0.405E+00
DAV:  12    -0.370580102269E+03   -0.64115E-01   -0.28548E+00 38608   0.262E+01    0.456E+00
DAV:  13    -0.370683719185E+03   -0.10362E+00   -0.98075E-01 39680   0.108E+01    0.443E+00
DAV:  14    -0.370660181562E+03    0.23538E-01   -0.28996E-01 39680   0.695E+00    0.284E+00
DAV:  15    -0.370655119486E+03    0.50621E-02   -0.23612E-01 38520   0.673E+00    0.129E+00
DAV:  16    -0.370662325616E+03   -0.72061E-02   -0.83048E-02 39608   0.320E+00    0.641E-01
DAV:  17    -0.370664067155E+03   -0.17415E-02   -0.25711E-02 37616   0.200E+00    0.378E-01
DAV:  18    -0.370663478246E+03    0.58891E-03   -0.18133E-02 36680   0.199E+00    0.312E-01
DAV:  19    -0.370664327577E+03   -0.84933E-03   -0.68657E-03 34416   0.838E-01    0.102E-01
DAV:  20    -0.370664264672E+03    0.62905E-04   -0.18573E-03 22240   0.576E-01    0.456E-02
DAV:  21    -0.370664380659E+03   -0.11599E-03   -0.13147E-03 27368   0.359E-01    0.435E-02
DAV:  22    -0.370664392351E+03   -0.11691E-04   -0.42889E-04 19672   0.266E-01    0.284E-02
DAV:  23    -0.370664421402E+03   -0.29051E-04   -0.21853E-04 17896   0.158E-01    0.122E-02
DAV:  24    -0.370664433954E+03   -0.12552E-04   -0.94429E-05 16224   0.136E-01    0.531E-03
DAV:  25    -0.370664441867E+03   -0.79130E-05   -0.53124E-05 15896   0.109E-01    0.485E-03
DAV:  26    -0.370664444346E+03   -0.24797E-05   -0.31614E-05 15872   0.895E-02
   1 F= -.37066444E+03 E0= -.37066444E+03  d E =-.636227E-28  mag=    -0.0000
```

Transport needs the bands' slopes within a few kT of each edge, which a uniform mesh smooths over where a valley is narrow. So the levels were found on an 8×8×4 mesh, and its spacing was then halved, up to three times, wherever a band bends sharply near an edge. That gave 298 distinct k-points, 132 of them on the uniform mesh. 11 valence and 2 conduction levels come within 1.2 eV of the edges, and BoltzTraP2 fitted each by a Fourier series that reaches 90 Å in real space. The density, the levels and the fit took 10458 s on 16 CPUs (AMD EPYC).

These are the levels in eV that VASP returned at the 160 k-points that come nearest to either edge, with the nearest first. V1 is the highest valence level and C1 the lowest conduction level.

| k | V3 | V2 | V1 | C1 | C2 |
| --- | --- | --- | --- | --- | --- |
| (0, 0, 0.5) | 4.8453 | 5.1507 | 5.2013 | 6.3397 | 6.3584 |
| (0, 0, 0) | 4.8557 | 5.1511 | 5.2026 | 6.3635 | 6.3803 |
| (0, 0, 0.125) | 4.8542 | 5.1510 | 5.2024 | 6.3600 | 6.3770 |
| (0, 0, 0.25) | 4.8507 | 5.1509 | 5.2020 | 6.3517 | 6.3693 |
| (0, 0, 0.375) | 4.8470 | 5.1507 | 5.2016 | 6.3433 | 6.3617 |
| (0.062, 0, −0.125) | 4.8484 | 5.1506 | 5.2016 | 6.4130 | 6.4293 |
| (0.062, 0, 0) | 4.8495 | 5.1503 | 5.2013 | 6.4146 | 6.4311 |
| (0.062, 0, −0.25) | 4.8451 | 5.1505 | 5.2013 | 6.4054 | 6.4224 |
| (0.062, 0, 0.125) | 4.8477 | 5.1499 | 5.2007 | 6.4093 | 6.4267 |
| (0.062, 0, −0.375) | 4.8413 | 5.1503 | 5.2006 | 6.3962 | 6.4144 |
| (0.062, 0, 0.25) | 4.8440 | 5.1495 | 5.2000 | 6.4000 | 6.4185 |
| (0.062, 0, 0.5) | 4.8393 | 5.1498 | 5.2000 | 6.3907 | 6.4099 |
| (0.062, 0, 0.375) | 4.8405 | 5.1495 | 5.1997 | 6.3923 | 6.4116 |
| (0.125, 0, −0.125) | 4.8339 | 5.1479 | 5.1979 | 6.5605 | 6.5766 |
| (0.125, 0, −0.25) | 4.8308 | 5.1479 | 5.1976 | 6.5533 | 6.5705 |
| (0.125, 0, 0) | 4.8345 | 5.1474 | 5.1974 | 6.5611 | 6.5772 |
| (0.125, 0, −0.375) | 4.8271 | 5.1474 | 5.1967 | 6.5437 | 6.5624 |
| (0.125, 0, 0.125) | 4.8325 | 5.1467 | 5.1965 | 6.5547 | 6.5719 |
| (0.125, 0, 0.5) | 4.8250 | 5.1467 | 5.1958 | 6.5372 | 6.5571 |
| (0.125, 0, 0.25) | 4.8289 | 5.1461 | 5.1955 | 6.5449 | 6.5637 |
| (0.125, 0, 0.375) | 4.8257 | 5.1461 | 5.1953 | 6.5377 | 6.5577 |
| (0.188, 0, −0.125) | 4.8177 | 5.1421 | 5.1911 | 6.7846 | 6.8014 |
| (0.188, 0, −0.25) | 4.8154 | 5.1421 | 5.1908 | 6.7778 | 6.7959 |
| (0.188, 0, 0) | 4.8180 | 5.1416 | 5.1906 | 6.7851 | 6.8015 |
| (0.188, 0, −0.375) | 4.8121 | 5.1414 | 5.1897 | 6.7684 | 6.7879 |
| (0.188, 0, 0.125) | 4.8159 | 5.1407 | 5.1894 | 6.7788 | 6.7958 |
| (0.188, 0, 0.5) | 4.8099 | 5.1406 | 5.1886 | 6.7620 | 6.7823 |
| (0.188, 0, 0.25) | 4.8127 | 5.1400 | 5.1883 | 6.7694 | 6.7879 |
| (0.188, 0, 0.375) | 4.8101 | 5.1399 | 5.1880 | 6.7624 | 6.7822 |
| (0.062, −0.062, 0.125) | 4.8493 | 5.1305 | 5.1870 | 6.4510 | 6.4686 |
| (0.062, −0.062, 0.25) | 4.8463 | 5.1304 | 5.1867 | 6.4422 | 6.4611 |
| (0.125, −0.062, 0) | 4.8378 | 5.1259 | 5.1867 | 6.5985 | 6.6163 |
| (0.062, −0.062, 0) | 4.8501 | 5.1311 | 5.1866 | 6.4547 | 6.4719 |
| (0.125, −0.062, 0.125) | 4.8366 | 5.1252 | 5.1865 | 6.5938 | 6.6121 |
| (0.125, −0.062, −0.125) | 4.8366 | 5.1268 | 5.1860 | 6.5959 | 6.6146 |
| (0.062, −0.062, 0.375) | 4.8429 | 5.1309 | 5.1857 | 6.4337 | 6.4539 |
| (0.125, −0.062, 0.25) | 4.8336 | 5.1251 | 5.1855 | 6.5845 | 6.6045 |
| (0.062, −0.062, −0.125) | 4.8483 | 5.1317 | 5.1854 | 6.4513 | 6.4689 |
| (0.125, −0.062, −0.25) | 4.8336 | 5.1274 | 5.1848 | 6.5876 | 6.6081 |
| (0.062, −0.062, 0.5) | 4.8410 | 5.1316 | 5.1847 | 6.4304 | 6.4511 |
| (0.062, −0.062, −0.25) | 4.8450 | 5.1322 | 5.1845 | 6.4429 | 6.4616 |
| (0.125, −0.062, 0.375) | 4.8306 | 5.1257 | 5.1843 | 6.5762 | 6.5981 |
| (0, 0.062, −0.25) | 4.8481 | 5.1365 | 5.1842 | 6.3952 | 6.4113 |
| (0.062, −0.062, −0.375) | 4.8419 | 5.1321 | 5.1842 | 6.4343 | 6.4543 |
| (0, 0.062, −0.125) | 4.8509 | 5.1367 | 5.1839 | 6.4029 | 6.4183 |
| (0.125, −0.062, −0.375) | 4.8306 | 5.1273 | 5.1839 | 6.5785 | 6.6007 |
| (0.125, −0.062, 0.5) | 4.8293 | 5.1266 | 5.1837 | 6.5737 | 6.5966 |
| (0, 0.062, −0.375) | 4.8445 | 5.1367 | 5.1834 | 6.3862 | 6.4034 |
| (0, 0.062, 0) | 4.8513 | 5.1371 | 5.1826 | 6.4049 | 6.4203 |
| (0.188, −0.062, 0) | 4.8211 | 5.1207 | 5.1822 | 6.8191 | 6.8371 |
| (0, 0.062, 0.5) | 4.8421 | 5.1372 | 5.1821 | 6.3813 | 6.3991 |
| (0.25, 0, −0.125) | 4.8057 | 5.1340 | 5.1820 | 7.0626 | 7.0813 |
| (0.188, −0.062, −0.125) | 4.8205 | 5.1216 | 5.1819 | 6.8164 | 6.8361 |
| (0.25, 0, −0.25) | 4.8041 | 5.1338 | 5.1815 | 7.0560 | 7.0756 |
| (0.188, −0.062, 0.125) | 4.8196 | 5.1199 | 5.1815 | 6.8147 | 6.8327 |
| (0.25, 0, 0) | 4.8055 | 5.1333 | 5.1813 | 7.0637 | 7.0816 |
| (0, 0.062, 0.125) | 4.8491 | 5.1374 | 5.1812 | 6.3999 | 6.4159 |
| (0, 0.062, 0.375) | 4.8426 | 5.1375 | 5.1809 | 6.3833 | 6.4010 |
| (0.188, −0.062, −0.25) | 4.8181 | 5.1222 | 5.1808 | 6.8083 | 6.8302 |
| (0, 0.062, 0.25) | 4.8455 | 5.1375 | 5.1804 | 6.3910 | 6.4079 |
| (0.25, 0, −0.375) | 4.8016 | 5.1330 | 5.1803 | 7.0478 | 7.0678 |
| (0.188, −0.062, 0.25) | 4.8168 | 5.1196 | 5.1800 | 6.8057 | 6.8252 |
| (0.25, 0, 0.125) | 4.8036 | 5.1324 | 5.1800 | 7.0588 | 7.0763 |
| (0.062, 0.062, −0.25) | 4.8379 | 5.1420 | 5.1796 | 6.4485 | 6.4617 |
| (0.188, −0.062, −0.375) | 4.8153 | 5.1220 | 5.1794 | 6.7995 | 6.8229 |
| (0.25, 0, 0.5) | 4.7996 | 5.1321 | 5.1790 | 7.0428 | 7.0627 |
| (0.062, 0.062, −0.375) | 4.8341 | 5.1418 | 5.1789 | 6.4389 | 6.4535 |
| (0.188, −0.062, 0.375) | 4.8144 | 5.1202 | 5.1789 | 6.7975 | 6.8192 |
| (0.25, 0, 0.25) | 4.8011 | 5.1316 | 5.1788 | 7.0506 | 7.0686 |
| (0.062, 0.062, −0.125) | 4.8405 | 5.1422 | 5.1787 | 6.4552 | 6.4680 |
| (0.188, −0.062, 0.5) | 4.8138 | 5.1212 | 5.1786 | 6.7949 | 6.8183 |
| (0.25, 0, 0.375) | 4.7994 | 5.1315 | 5.1784 | 7.0439 | 7.0629 |
| (0.062, 0.062, 0.5) | 4.8314 | 5.1417 | 5.1774 | 6.4320 | 6.4479 |
| (0.062, 0.062, 0) | 4.8406 | 5.1424 | 5.1770 | 6.4552 | 6.4685 |
| (0.062, 0.062, 0.375) | 4.8318 | 5.1418 | 5.1758 | 6.4321 | 6.4484 |
| (0.062, 0.062, 0.125) | 4.8390 | 5.1423 | 5.1754 | 6.4484 | 6.4629 |
| (0.062, 0.062, 0.25) | 4.8359 | 5.1420 | 5.1749 | 6.4389 | 6.4546 |
| (0.25, −0.062, 0) | 4.8068 | 5.1146 | 5.1742 | 7.0944 | 7.1132 |
| (0.25, −0.062, −0.125) | 4.8069 | 5.1156 | 5.1742 | 7.0909 | 7.1119 |
| (0.125, 0.062, −0.25) | 4.8216 | 5.1437 | 5.1740 | 6.5940 | 6.6062 |
| (0.125, 0.062, −0.375) | 4.8208 | 5.1430 | 5.1735 | 6.5841 | 6.5979 |
| (0.125, 0.062, −0.125) | 4.8243 | 5.1441 | 5.1731 | 6.6001 | 6.6116 |
| (0.25, −0.062, −0.25) | 4.8052 | 5.1160 | 5.1731 | 7.0830 | 7.1060 |
| (0.25, −0.062, 0.125) | 4.8052 | 5.1136 | 5.1730 | 7.0913 | 7.1090 |
| (0.125, 0.062, 0.5) | 4.8231 | 5.1425 | 5.1720 | 6.5762 | 6.5916 |
| (0.312, 0, −0.125) | 4.7994 | 5.1253 | 5.1717 | 7.3715 | 7.3933 |
| (0.25, −0.062, −0.375) | 4.8029 | 5.1157 | 5.1715 | 7.0753 | 7.0989 |
| (0.25, −0.062, 0.25) | 4.8029 | 5.1133 | 5.1714 | 7.0835 | 7.1019 |
| (0.125, 0.062, 0) | 4.8284 | 5.1440 | 5.1713 | 6.5989 | 6.6111 |
| (0.312, 0, 0) | 4.7988 | 5.1248 | 5.1712 | 7.3741 | 7.3949 |
| (0.312, 0, −0.25) | 4.7987 | 5.1250 | 5.1711 | 7.3652 | 7.3869 |
| (0.25, −0.062, 0.5) | 4.8012 | 5.1148 | 5.1703 | 7.0722 | 7.0947 |
| (0.125, 0.062, 0.375) | 4.8269 | 5.1425 | 5.1702 | 6.5749 | 6.5910 |
| (0.25, −0.062, 0.375) | 4.8012 | 5.1138 | 5.1702 | 7.0755 | 7.0959 |
| (0.312, 0, 0.125) | 4.7971 | 5.1238 | 5.1698 | 7.3714 | 7.3906 |
| (0.125, 0.062, 0.125) | 4.8308 | 5.1436 | 5.1697 | 6.5909 | 6.6047 |
| (0.312, 0, −0.375) | 4.7970 | 5.1243 | 5.1697 | 7.3589 | 7.3794 |
| (0.125, 0.062, 0.25) | 4.8301 | 5.1429 | 5.1692 | 6.5810 | 6.5964 |
| (0.312, 0, 0.25) | 4.7954 | 5.1231 | 5.1684 | 7.3652 | 7.3831 |
| (0.312, 0, 0.5) | 4.7953 | 5.1233 | 5.1683 | 7.3563 | 7.3752 |
| (0.312, 0, 0.375) | 4.7950 | 5.1228 | 5.1677 | 7.3589 | 7.3768 |
| (0.188, 0.062, −0.25) | 4.8070 | 5.1403 | 5.1674 | 6.8148 | 6.8277 |
| (0.188, 0.062, −0.375) | 4.8088 | 5.1394 | 5.1670 | 6.8053 | 6.8196 |
| (0.188, 0.062, −0.125) | 4.8085 | 5.1409 | 5.1666 | 6.8204 | 6.8327 |
| (0.188, 0.062, 0.5) | 4.8125 | 5.1387 | 5.1655 | 6.7974 | 6.8131 |
| (0.188, 0.062, 0) | 4.8125 | 5.1408 | 5.1650 | 6.8188 | 6.8317 |
| (0.312, −0.062, −0.125) | 4.7986 | 5.1096 | 5.1645 | 7.3970 | 7.4198 |
| (0.312, −0.062, 0) | 4.7982 | 5.1087 | 5.1643 | 7.4018 | 7.4224 |
| (0.188, 0.062, 0.375) | 4.8162 | 5.1386 | 5.1638 | 6.7958 | 6.8120 |
| (0.188, 0.062, 0.125) | 4.8164 | 5.1401 | 5.1635 | 6.8110 | 6.8252 |
| (0.312, −0.062, −0.25) | 4.7976 | 5.1099 | 5.1634 | 7.3895 | 7.4132 |
| (0.188, 0.062, 0.25) | 4.8178 | 5.1392 | 5.1630 | 6.8014 | 6.8170 |
| (0.312, −0.062, 0.125) | 4.7967 | 5.1077 | 5.1629 | 7.4009 | 7.4193 |
| (0.375, 0, 0) | 4.7965 | 5.1179 | 5.1620 | 7.6945 | 7.7198 |
| (0.312, −0.062, −0.375) | 4.7959 | 5.1095 | 5.1616 | 7.3835 | 7.4064 |
| (0.375, 0, −0.25) | 4.7972 | 5.1180 | 5.1614 | 7.6842 | 7.7083 |
| (0.312, −0.062, 0.25) | 4.7949 | 5.1072 | 5.1611 | 7.3949 | 7.4126 |
| (0.312, −0.062, 0.5) | 4.7944 | 5.1085 | 5.1602 | 7.3826 | 7.4035 |
| (0.312, −0.062, 0.375) | 4.7939 | 5.1076 | 5.1600 | 7.3874 | 7.4059 |
| (0.25, 0.062, −0.25) | 4.7969 | 5.1332 | 5.1594 | 7.0890 | 7.1041 |
| (0.375, 0, 0.25) | 4.8020 | 5.1164 | 5.1590 | 7.6911 | 7.7098 |
| (0.25, 0.062, −0.375) | 4.8001 | 5.1322 | 5.1589 | 7.0807 | 7.0961 |
| (0.25, 0.062, −0.125) | 4.7980 | 5.1338 | 5.1589 | 7.0942 | 7.1093 |
| (0.375, 0, 0.5) | 4.8023 | 5.1164 | 5.1583 | 7.6804 | 7.6987 |
| (0.25, 0.062, 0) | 4.7999 | 5.1338 | 5.1576 | 7.0932 | 7.1086 |
| (0.25, 0.062, 0.5) | 4.8044 | 5.1315 | 5.1575 | 7.0742 | 7.0900 |
| (0.25, 0.062, 0.125) | 4.8044 | 5.1331 | 5.1562 | 7.0868 | 7.1025 |
| (0.25, 0.062, 0.375) | 4.8074 | 5.1314 | 5.1561 | 7.0732 | 7.0894 |
| (0.25, 0.062, 0.25) | 4.8074 | 5.1321 | 5.1556 | 7.0784 | 7.0945 |
| (0.5, 0, 0) | 4.8099 | 5.1128 | 5.1533 | 8.2338 | 8.3015 |
| (0.5, 0, 0.25) | 4.8136 | 5.1119 | 5.1510 | 8.2326 | 8.2907 |
| (0.312, 0.062, −0.25) | 4.7956 | 5.1247 | 5.1508 | 7.3942 | 7.4126 |
| (0.312, 0.062, −0.125) | 4.7945 | 5.1254 | 5.1507 | 7.3994 | 7.4186 |
| (0.312, 0.062, −0.375) | 4.7995 | 5.1238 | 5.1499 | 7.3879 | 7.4048 |
| (0.312, 0.062, 0) | 4.7967 | 5.1255 | 5.1497 | 7.3997 | 7.4192 |
| (0.312, 0.062, 0.5) | 4.8038 | 5.1232 | 5.1486 | 7.3839 | 7.3999 |
| (0.5, 0, 0.5) | 4.8177 | 5.1110 | 5.1485 | 8.2343 | 8.2831 |
| (0.312, 0.062, 0.125) | 4.8009 | 5.1249 | 5.1484 | 7.3956 | 7.4141 |
| (0.312, 0.062, 0.375) | 4.8059 | 5.1232 | 5.1476 | 7.3844 | 7.4005 |
| (0.312, 0.062, 0.25) | 4.8047 | 5.1240 | 5.1475 | 7.3892 | 7.4064 |
| (0.125, −0.125, 0) | 4.8292 | 5.0873 | 5.1433 | 6.7062 | 6.7234 |
| (0.125, −0.125, 0.25) | 4.8267 | 5.0873 | 5.1429 | 6.6949 | 6.7139 |
| (0.125, −0.125, −0.25) | 4.8253 | 5.0896 | 5.1407 | 6.6922 | 6.7148 |
| (0.125, −0.125, 0.5) | 4.8227 | 5.0897 | 5.1403 | 6.6810 | 6.7053 |
| (0.062, −0.125, 0.25) | 4.8370 | 5.0920 | 5.1390 | 6.5600 | 6.5767 |
| (0.062, −0.125, 0.125) | 4.8388 | 5.0916 | 5.1389 | 6.5679 | 6.5831 |
| (0.25, −0.125, 0) | 4.7978 | 5.0840 | 5.1387 | 7.1821 | 7.2004 |
| (0.062, −0.125, 0.375) | 4.8341 | 5.0930 | 5.1379 | 6.5506 | 6.5697 |
| (0.062, −0.125, 0) | 4.8387 | 5.0921 | 5.1376 | 6.5697 | 6.5850 |
| (0.25, −0.125, −0.25) | 4.7962 | 5.0862 | 5.1371 | 7.1674 | 7.1925 |
| (0.062, −0.125, 0.5) | 4.8321 | 5.0941 | 5.1364 | 6.5454 | 6.5662 |
| (0.062, −0.125, −0.125) | 4.8367 | 5.0931 | 5.1360 | 6.5644 | 6.5814 |
| (0.25, −0.125, 0.25) | 4.7944 | 5.0836 | 5.1359 | 7.1738 | 7.1913 |
| (0.062, −0.125, −0.375) | 4.8320 | 5.0945 | 5.1351 | 6.5474 | 6.5682 |
| (0.062, −0.125, −0.25) | 4.8340 | 5.0941 | 5.1350 | 6.5552 | 6.5744 |
| (0.25, −0.125, 0.5) | 4.7928 | 5.0858 | 5.1343 | 7.1590 | 7.1833 |
| (0, 0.125, −0.25) | 4.8347 | 5.1010 | 5.1312 | 6.5158 | 6.5281 |
| (0, 0.125, −0.375) | 4.8318 | 5.1016 | 5.1306 | 6.5063 | 6.5205 |
| (0, 0.125, −0.125) | 4.8363 | 5.1009 | 5.1301 | 6.5227 | 6.5340 |
| (0, 0.125, 0.5) | 4.8292 | 5.1023 | 5.1288 | 6.4997 | 6.5155 |

BoltzTraP2 returned 5.2026 eV for the valence band's top and 6.3397 eV for the conduction band's bottom. Their difference is a gap of 1.137 eV, against 0.328 eV in the run that relaxed the cell, which had rVV10 and other settings, and no Hubbard term. The gap is left as it is, with no hybrid's correction.

A series can swing between its points, so 28 further k-points beside the edges were calculated and kept out of the fit:

| k | V1 calculated | V1 fitted | C1 calculated | C1 fitted |
| --- | --- | --- | --- | --- |
| (−0.004, 0.005, 0.018) | 5.2025 | 5.2025 | 6.3639 | 6.3639 |
| (0.02, −0.014, 0.013) | 5.2018 | 5.2018 | 6.3706 | 6.3706 |
| (0.012, 0.035, −0.048) | 5.1959 | 5.1958 | 6.3788 | 6.3788 |
| (0.051, −0.028, −0.088) | 5.1991 | 5.1991 | 6.4050 | 6.4050 |
| (−0.004, 0.005, 0.268) | 5.2017 | 5.2017 | 6.3508 | 6.3509 |
| (0.02, −0.014, 0.263) | 5.2014 | 5.2014 | 6.3574 | 6.3574 |
| (0.012, 0.035, 0.202) | 5.1940 | 5.1940 | 6.3689 | 6.3688 |
| (0.051, −0.028, 0.162) | 5.1994 | 5.1993 | 6.3994 | 6.3995 |
| (−0.004, 0.005, −0.482) | 5.2012 | 5.2012 | 6.3402 | 6.3403 |
| (0.02, −0.014, −0.487) | 5.2005 | 5.2005 | 6.3469 | 6.3470 |
| (0.012, 0.035, 0.452) | 5.1943 | 5.1943 | 6.3552 | 6.3552 |
| (0.051, −0.028, 0.412) | 5.1981 | 5.1981 | 6.3833 | 6.3833 |
| (−0.004, 0.13, 0.268) | 5.1203 | 5.1203 | 6.5189 | 6.5188 |
| (0.02, 0.111, 0.263) | 5.1376 | 5.1375 | 6.4780 | 6.4782 |
| (0.012, 0.16, 0.202) | 5.0816 | 5.0818 | 6.6060 | 6.6054 |
| (0.051, 0.097, 0.162) | 5.1477 | 5.1476 | 6.4835 | 6.4837 |
| (−0.004, 0.13, −0.482) | 5.1238 | 5.1238 | 6.5137 | 6.5136 |
| (0.02, 0.111, −0.487) | 5.1412 | 5.1411 | 6.4726 | 6.4728 |
| (0.012, 0.16, 0.452) | 5.0851 | 5.0853 | 6.5963 | 6.5957 |
| (0.051, 0.097, 0.412) | 5.1497 | 5.1496 | 6.4697 | 6.4699 |
| (0.121, 0.005, 0.018) | 5.1968 | 5.1968 | 6.5500 | 6.5500 |
| (0.145, −0.014, 0.013) | 5.1964 | 5.1965 | 6.6256 | 6.6259 |
| (0.137, 0.035, −0.048) | 5.1864 | 5.1863 | 6.6123 | 6.6125 |
| (0.176, −0.028, −0.088) | 5.1925 | 5.1925 | 6.7465 | 6.7467 |
| (0.121, 0.005, −0.232) | 5.1974 | 5.1974 | 6.5443 | 6.5442 |
| (0.145, −0.014, −0.237) | 5.1963 | 5.1963 | 6.6187 | 6.6189 |
| (0.137, 0.035, −0.298) | 5.1873 | 5.1872 | 6.6017 | 6.6018 |
| (0.176, −0.028, −0.338) | 5.1908 | 5.1908 | 6.7312 | 6.7314 |

Over all the bands, weighted by how near each level is to its edge, the root mean square miss is 0.1 meV. The series doesn't overshoot the calculated edges.

### Valleys and band edges

A valley is a minimum of a band's distance from the gap. Minima with a barrier of under 15 meV between them count as one valley, which is placed at a point of symmetry if it holds one, and its depth is that of its lowest point. These lie within 0.3 eV of their edge. Copies are those that symmetry makes, less any that are joined in that way, and more copies or bands hold more carriers at the same energy. Each band here holds one electron to a cell, since the two spins are counted apart.

| Carriers | k | Depth (eV) | Copies | Bands |
| --- | --- | --- | --- | --- |
| holes | (0, 0, 0) | 0.000 | 1 | 1 |
| holes | (0, 0, 0) | 0.052 | 1 | 1 |
| electrons | (0, 0, 0.5) | 0.000 | 1 | 1 |
| electrons | (0, 0, 0.5) | 0.019 | 1 | 1 |

The highest valence band is 0.32 eV wide among the calculated points, and the lowest conduction band 2.39 eV.

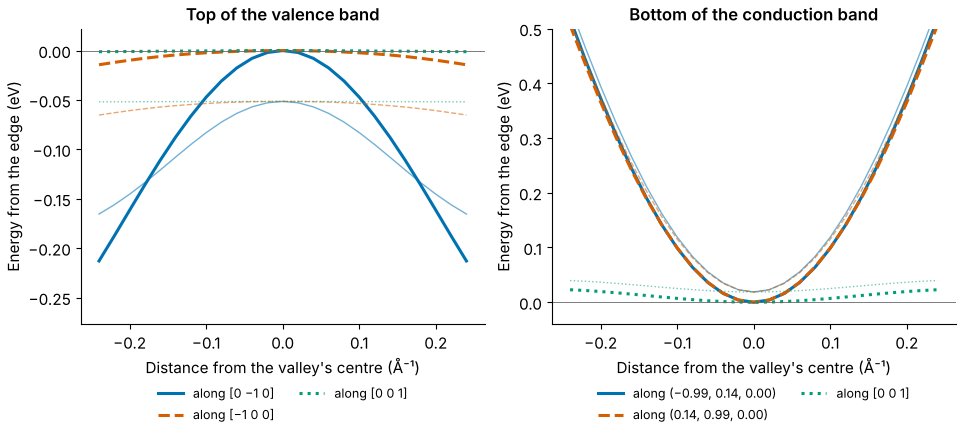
The interpolated bands of Mn3Sn2SO9 (S21) near each edge, in r²SCAN+U, along the three principal axes of that side's conductivity. Thick lines are the band at the edge, and thin ones any of the next three that come into view. The two panels have their own scales.

The band at the holes' edge, in eV from that edge, through k = (0, 0, 0):

| Distance (Å⁻¹) | Along [0 −1 0] | Along [−1 0 0] | Along [0 0 1] |
| --- | --- | --- | --- |
| −0.24 | −0.2130 | −0.0144 | −0.0012 |
| −0.22 | −0.1876 | −0.0120 | −0.0011 |
| −0.20 | −0.1616 | −0.0098 | −0.0010 |
| −0.18 | −0.1358 | −0.0078 | −0.0008 |
| −0.16 | −0.1110 | −0.0060 | −0.0007 |
| −0.14 | −0.0877 | −0.0045 | −0.0006 |
| −0.12 | −0.0664 | −0.0033 | −0.0005 |
| −0.10 | −0.0472 | −0.0023 | −0.0004 |
| −0.08 | −0.0308 | −0.0015 | −0.0003 |
| −0.06 | −0.0176 | −0.0008 | −0.0002 |
| −0.04 | −0.0079 | −0.0004 | −0.0001 |
| −0.02 | −0.0020 | −0.0001 | 0.0000 |
| 0.00 | 0.0000 | 0.0000 | 0.0000 |
| 0.02 | −0.0020 | −0.0001 | 0.0000 |
| 0.04 | −0.0079 | −0.0004 | −0.0001 |
| 0.06 | −0.0176 | −0.0008 | −0.0002 |
| 0.08 | −0.0308 | −0.0015 | −0.0003 |
| 0.10 | −0.0472 | −0.0023 | −0.0004 |
| 0.12 | −0.0664 | −0.0033 | −0.0005 |
| 0.14 | −0.0877 | −0.0045 | −0.0006 |
| 0.16 | −0.1110 | −0.0060 | −0.0007 |
| 0.18 | −0.1358 | −0.0078 | −0.0008 |
| 0.20 | −0.1616 | −0.0098 | −0.0010 |
| 0.22 | −0.1876 | −0.0120 | −0.0011 |
| 0.24 | −0.2130 | −0.0144 | −0.0012 |

Its rise is its mean move away from the gap at ±0.04 Å⁻¹, and a parabola has m/mₑ = 3.81 eV Å² × k² over that rise. These masses are the fitted series' at this one point, and the next section's average over all the warm carriers.

| Along | Rise (meV) | Mass (mₑ) |
| --- | --- | --- |
| [0 −1 0] | 7.90 | 0.77 |
| [−1 0 0] | 0.40 | 15 |
| [0 0 1] | 0.10 | flat |

The band at the electrons' edge, in eV from that edge, through k = (0, 0, 0.5):

| Distance (Å⁻¹) | Along (−0.99, 0.14, 0.00) | Along (0.14, 0.99, 0.00) | Along [0 0 1] |
| --- | --- | --- | --- |
| −0.24 | 0.5180 | 0.5063 | 0.0228 |
| −0.22 | 0.4432 | 0.4347 | 0.0214 |
| −0.20 | 0.3726 | 0.3657 | 0.0195 |
| −0.18 | 0.3065 | 0.3012 | 0.0173 |
| −0.16 | 0.2454 | 0.2421 | 0.0148 |
| −0.14 | 0.1901 | 0.1886 | 0.0122 |
| −0.12 | 0.1411 | 0.1409 | 0.0095 |
| −0.10 | 0.0989 | 0.0993 | 0.0070 |
| −0.08 | 0.0638 | 0.0642 | 0.0047 |
| −0.06 | 0.0361 | 0.0364 | 0.0027 |
| −0.04 | 0.0161 | 0.0162 | 0.0012 |
| −0.02 | 0.0040 | 0.0040 | 0.0003 |
| 0.00 | 0.0000 | 0.0000 | 0.0000 |
| 0.02 | 0.0040 | 0.0040 | 0.0003 |
| 0.04 | 0.0161 | 0.0162 | 0.0012 |
| 0.06 | 0.0361 | 0.0364 | 0.0027 |
| 0.08 | 0.0638 | 0.0642 | 0.0047 |
| 0.10 | 0.0989 | 0.0993 | 0.0070 |
| 0.12 | 0.1411 | 0.1409 | 0.0095 |
| 0.14 | 0.1901 | 0.1886 | 0.0122 |
| 0.16 | 0.2454 | 0.2421 | 0.0148 |
| 0.18 | 0.3065 | 0.3012 | 0.0173 |
| 0.20 | 0.3726 | 0.3657 | 0.0195 |
| 0.22 | 0.4432 | 0.4347 | 0.0214 |
| 0.24 | 0.5180 | 0.5063 | 0.0228 |

Its rises and masses are found in the same way.

| Along | Rise (meV) | Mass (mₑ) |
| --- | --- | --- |
| (−0.99, 0.14, 0.00) | 16.10 | 0.38 |
| (0.14, 0.99, 0.00) | 16.20 | 0.38 |
| [0 0 1] | 1.20 | 5.1 |

### Effective masses

The mass that counts for conduction averages over every valley and band that the carriers occupy. With one time τ between collisions, σ = ne²τ/m, so the calculated σ/τ and n give the tensor 1/m without any knowledge of τ.

For holes at 300 K, BoltzTraP2 returned these densities and conductivities, with σ/τ in 10¹⁶ S/(m s):

| Fermi level into the band (eV) | Holes per cm³ | xx | xy | xz | yy | yz | zz |
| --- | --- | --- | --- | --- | --- | --- | --- |
| −0.250 | 1.40×10¹⁶ | 0.0015 | 0.0011 | 0.0000 | 0.0359 | −0.0001 | 0.0000 |
| −0.230 | 3.03×10¹⁶ | 0.0032 | 0.0025 | 0.0000 | 0.0778 | −0.0003 | 0.0001 |
| −0.210 | 6.57×10¹⁶ | 0.0070 | 0.0054 | 0.0000 | 0.1686 | −0.0007 | 0.0002 |
| −0.190 | 1.42×10¹⁷ | 0.0152 | 0.0117 | −0.0001 | 0.3654 | −0.0014 | 0.0004 |
| −0.170 | 3.09×10¹⁷ | 0.0329 | 0.0253 | −0.0002 | 0.7917 | −0.0031 | 0.0009 |
| −0.150 | 6.69×10¹⁷ | 0.0713 | 0.0548 | −0.0004 | 1.7147 | −0.0067 | 0.0018 |
| −0.130 | 1.45×10¹⁸ | 0.1543 | 0.1185 | −0.0008 | 3.7107 | −0.0145 | 0.0040 |
| −0.110 | 3.13×10¹⁸ | 0.3329 | 0.2552 | −0.0017 | 8.0144 | −0.0313 | 0.0086 |
| −0.090 | 6.74×10¹⁸ | 0.7142 | 0.5450 | −0.0036 | 17.2381 | −0.0673 | 0.0185 |
| −0.070 | 1.44×10¹⁹ | 1.5147 | 1.1449 | −0.0077 | 36.7558 | −0.1439 | 0.0392 |
| −0.050 | 3.04×10¹⁹ | 3.1376 | 2.3243 | −0.0162 | 76.9996 | −0.3031 | 0.0813 |
| −0.030 | 6.23×10¹⁹ | 6.2125 | 4.4128 | −0.0327 | 155.9750 | −0.6198 | 0.1616 |

Between those rows, the 1.0×10¹⁷ holes per cm³ of a net doping of 10¹⁷ have this σ/τ, in the same unit:

```
    0.010672     0.008211    -0.000054
    0.008211     0.256404    -0.000999
   -0.000054    -0.000999     0.000276
```

Dividing by ne²/mₑ = 0.2818, also in that unit, gives 1/m in 1/mₑ:

```
    0.03787     0.02914    -0.00019
    0.02914     0.90990    -0.00355
   -0.00019    -0.00355     0.00098
```

Its principal masses are 1.1 along [0 1 0], 27 along [1 0 0] and over 30 along [0 0 1]. The conductivity mass of grains side by side is their harmonic mean, 3.16 mₑ. The Fermi level lies 0.199 eV from the edge, inside the gap, where one parabolic band of free electrons would hold 1.13×10¹⁶ per cm³. The density-of-states mass is therefore (1.00×10¹⁷/1.13×10¹⁶)^(2/3) = 4.27 mₑ.

With four different tenths of the k-points left out of the fit, though never the two at the edges, the conductivity mass is 3.161, 3.161, 3.162 and 3.160. Its largest change, 0.0020 mₑ, is taken as the error from the sampling.

For electrons at 300 K, BoltzTraP2 returned these densities and conductivities, with σ/τ in 10¹⁶ S/(m s):

| Fermi level into the band (eV) | Electrons per cm³ | xx | xy | xz | yy | yz | zz |
| --- | --- | --- | --- | --- | --- | --- | --- |
| −0.187 | 1.30×10¹⁶ | 0.0952 | −0.0002 | 0.0000 | 0.0939 | 0.0000 | 0.0016 |
| −0.167 | 2.81×10¹⁶ | 0.2063 | −0.0004 | 0.0000 | 0.2036 | −0.0001 | 0.0034 |
| −0.147 | 6.09×10¹⁶ | 0.4469 | −0.0009 | 0.0001 | 0.4410 | −0.0001 | 0.0074 |
| −0.127 | 1.32×10¹⁷ | 0.9675 | −0.0019 | 0.0001 | 0.9548 | −0.0003 | 0.0160 |
| −0.107 | 2.85×10¹⁷ | 2.0918 | −0.0041 | 0.0003 | 2.0642 | −0.0007 | 0.0346 |
| −0.087 | 6.15×10¹⁷ | 4.5091 | −0.0089 | 0.0005 | 4.4494 | −0.0016 | 0.0741 |
| −0.067 | 1.32×10¹⁸ | 9.6588 | −0.0195 | 0.0006 | 9.5305 | −0.0038 | 0.1572 |
| −0.047 | 2.79×10¹⁸ | 20.4247 | −0.0432 | −0.0010 | 20.1511 | −0.0097 | 0.3254 |
| −0.027 | 5.75×10¹⁸ | 42.1232 | −0.0975 | −0.0108 | 41.5501 | −0.0264 | 0.6435 |
| −0.007 | 1.14×10¹⁹ | 83.1270 | −0.2208 | −0.0505 | 81.9631 | −0.0740 | 1.1771 |
| +0.013 | 2.10×10¹⁹ | 153.3630 | −0.4850 | −0.1705 | 151.1130 | −0.1949 | 1.9227 |
| +0.033 | 3.57×10¹⁹ | 259.5590 | −0.9808 | −0.4419 | 255.4810 | −0.4479 | 2.7497 |
| +0.053 | 5.53×10¹⁹ | 400.5260 | −1.7578 | −0.9107 | 393.6400 | −0.8707 | 3.4708 |
| +0.073 | 7.88×10¹⁹ | 567.9010 | −2.7773 | −1.5623 | 557.0180 | −1.4495 | 3.9853 |

Between those rows, the 1.0×10¹⁷ electrons per cm³ of a net doping of 10¹⁷ have this σ/τ, in the same unit:

```
    0.7335    -0.0014     0.0001
   -0.0014     0.7238    -0.0002
    0.0001    -0.0002     0.0122
```

Dividing by ne²/mₑ = 0.2818, also in that unit, gives 1/m in 1/mₑ:

```
    2.603    -0.005     0.000
   -0.005     2.569    -0.001
    0.000    -0.001     0.043
```

Its principal masses are 0.38 along (0.99, −0.14, 0.00), 0.39 along (0.14, 0.99, 0.00) and 23 along [0 0 1]. The conductivity mass of grains side by side is their harmonic mean, 0.575 mₑ. The Fermi level lies 0.134 eV from the edge, inside the gap, where one parabolic band of free electrons would hold 1.39×10¹⁷ per cm³. The density-of-states mass is therefore (1.00×10¹⁷/1.39×10¹⁷)^(2/3) = 0.803 mₑ.

With four different tenths of the k-points left out of the fit, though never the two at the edges, the conductivity mass is 0.5753, 0.5754, 0.5754 and 0.5754. Its largest change, 1.3×10⁻⁴ mₑ, is taken as the error from the sampling. BoltzTraP2's four fits and sums, for both carriers, took 19 s on 4 CPUs (Intel Xeon @ 2.80GHz).

Hotter carriers reach further from the edge, where a band is no longer a parabola and other valleys begin:

| Carriers | T (K) | Lightest | Middle | Heaviest | Conductivity mass | Density-of-states mass |
| --- | --- | --- | --- | --- | --- | --- |
| holes | 300 | 1.10 | 27.1 | over 30 | 3.16 | 4.27 |
| holes | 600 | 1.63 | over 30 | over 30 | 4.74 | 4.17 |
| holes | 900 | 2.28 | over 30 | over 30 | 6.63 | 4.01 |
| electrons | 300 | 0.384 | 0.389 | 23.2 | 0.575 | 0.803 |
| electrons | 600 | 0.393 | 0.403 | over 30 | 0.594 | 0.798 |
| electrons | 900 | 0.402 | 0.415 | over 30 | 0.611 | 0.761 |

### The undoped crystal

A band holds carriers as N = 2(m kT/2πħ²)^(3/2) levels at its edge would, with m the density-of-states mass above. Heat then excites nᵢ = √(N_c N_v) exp(−E_g/2kT) of each kind. The gap is 1.137 eV, as these bands have it, and is kept at its value for atoms at rest.

| T (K) | N_c (per cm³) | N_v (per cm³) | E_g/2kT | nᵢ (per cm³) | Fermi level above the valence top (eV) |
| --- | --- | --- | --- | --- | --- |
| 300 | 1.81×10¹⁹ | 2.22×10²⁰ | 21.99 | 1.78×10¹⁰ | 0.601 |
| 600 | 5.06×10¹⁹ | 6.05×10²⁰ | 11.00 | 2.93×10¹⁵ | 0.633 |
| 900 | 8.66×10¹⁹ | 1.05×10²¹ | 7.33 | 1.97×10¹⁷ | 0.665 |

### The Hall effect

With one kind of carrier alone, a Hall measurement gives n/r in place of the carriers' density n. With one time between collisions, the factor r is 1 for a single parabolic band, and departs from it where bands are warped or where light and heavy carriers conduct together. The sums were taken on a mesh of 99×81×45. For each carrier, S is the sum of v²(−∂f/∂E) along an axis, in 1/mₑ, and A is that of the slopes times the band's curvature in the plane of two axes, in 1/mₑ². For a field along axis 3, r₃ = A₁₂/(S₁S₂), and likewise for the others. None is given where the carriers would have to move along an axis with a mass over 3, since they would hop. A time that changes with energy would raise r. The fit and these sums took 11 s on 16 CPUs (AMD EPYC).

For electrons, axes 1, 2 and 3 lie along (−0.99, 0.15, 0.00), (0.15, 0.99, 0.00) and [0 0 1].

| T (K) | Per cm³ | S₁ | S₂ | S₃ | A₂₃ | A₁₃ | A₁₂ | r₃ |
| --- | --- | --- | --- | --- | --- | --- | --- | --- |
| 300 | 10¹⁷ | 2.603 | 2.568 | 0.04313 | 0.1106 | 0.1114 | 6.685 | 1.00 |
| 300 | 10¹⁹ | 2.598 | 2.560 | 0.03745 | 0.09544 | 0.09626 | 6.652 | 1.00 |
| 300 | 10²⁰ | 2.547 | 2.487 | 0.01512 | 0.03621 | 0.03709 | 6.337 | 1.00 |
| 600 | 10¹⁷ | 2.542 | 2.484 | 0.02180 | 0.05405 | 0.05488 | 6.322 | 1.00 |
| 600 | 10¹⁹ | 2.538 | 2.478 | 0.02039 | 0.05029 | 0.05113 | 6.296 | 1.00 |
| 600 | 10²⁰ | 2.496 | 2.422 | 0.01214 | 0.02854 | 0.02936 | 6.053 | 1.00 |
| 900 | 10¹⁷ | 2.485 | 2.410 | 0.01457 | 0.03508 | 0.03587 | 6.005 | 1.00 |
| 900 | 10¹⁹ | 2.481 | 2.405 | 0.01395 | 0.03345 | 0.03424 | 5.983 | 1.00 |
| 900 | 10²⁰ | 2.443 | 2.357 | 0.009781 | 0.02252 | 0.02328 | 5.778 | 1.00 |

### Limits

A mass's error bar is its largest change when a tenth of the k-points is left out of the fit. That covers the sampling alone, and not the functional or the model. Along [0 0 1] the electrons' mass is over 3, so their motion that way would be by hopping, and band transport's values along it aren't to be believed. Any open shell's filling is the one in which the run settled, and wasn't compared with others. No Boltzmann mobility is given. Moments that heat has disordered would scatter the carriers and change their bands, which this calculation leaves out. Whether the crystal can be doped is a question for its defects.

## Thermoelectric transport in Mn3Sn2SO9 (S21)

The bands are VASP's, in r²SCAN, with a Hubbard U where the polymorph has one.

The values are those of state S21, which stands for the polymorph. The bands, and any rates of scattering, are those of the calculation of the carriers.

### From the bands alone

The Seebeck coefficient S is the mean entropy that a carrier takes with it, over its charge. It depends on how the time between collisions changes with energy, and not on its size, so with few carriers, all of one kind, the bands nearly settle it. Rigid bands are filled to each doping. Two simple models show how much it hangs on the scattering: one time for all carriers, and a rate in proportion to the density of states, as sound waves give. σ/τ is the conductivity for each second of that one time. A mean S is tr(σS)/tr σ, in which each direction counts by its conductivity, so off-diagonal terms can put it outside the three entries shown. The second model's rate can turn the sign of S, which is that model's doing and no prediction. Where heat excites about as many carriers as the doping gives, electrons and holes cancel in S, which then hangs on the gap and on the ratio of their times.

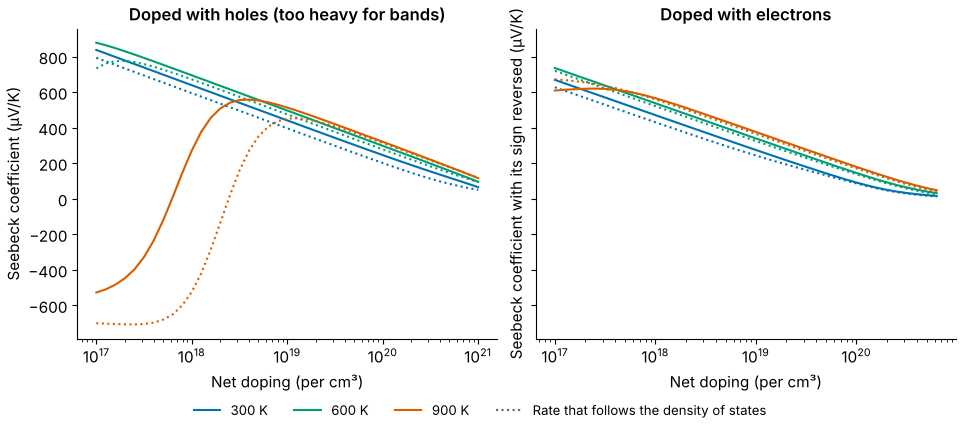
The Seebeck coefficient of Mn3Sn2SO9 (S21) from its bands alone, for grains side by side. Solid lines give every carrier the same time between collisions, and dotted ones a rate of scattering in proportion to the density of states. Where the carriers are too heavy for bands, the values are only formal.

With holes, which are too heavy for band transport, so that these are formal values, BoltzTraP2's sums give the following, with S in μV/K:

| T (K) | Net doping per cm³ | Fermi level into the band (eV) | S xx | S yy | S zz | Mean S | Mean S in the second model | σ/τ (S/(m s)) |
| --- | --- | --- | --- | --- | --- | --- | --- | --- |
| 300 | 10¹⁷ | −0.199 | +799 | +842 | +804 | +838 | +793 | 8.91×10¹⁴ |
| 300 | 3×10¹⁷ | −0.171 | +704 | +747 | +709 | +743 | +698 | 2.67×10¹⁵ |
| 300 | 10¹⁸ | −0.140 | +601 | +644 | +605 | +639 | +595 | 8.91×10¹⁵ |
| 300 | 3×10¹⁸ | −0.111 | +506 | +549 | +511 | +545 | +500 | 2.67×10¹⁶ |
| 300 | 10¹⁹ | −0.080 | +402 | +445 | +407 | +441 | +397 | 8.88×10¹⁶ |
| 300 | 3×10¹⁹ | −0.050 | +308 | +351 | +313 | +347 | +303 | 2.64×10¹⁷ |
| 300 | 10²⁰ | −0.016 | +205 | +250 | +211 | +246 | +202 | 8.55×10¹⁷ |
| 300 | 3×10²⁰ | +0.021 | +115 | +160 | +122 | +158 | +117 | 2.37×10¹⁸ |
| 300 | 10²¹ | +0.078 | +35 | +66 | +41 | +65 | +50 | 6.12×10¹⁸ |
| 600 | 10¹⁷ | −0.450 | +644 | +887 | +808 | +878 | +734 | 5.99×10¹⁴ |
| 600 | 3×10¹⁷ | −0.393 | +749 | +799 | +780 | +797 | +761 | 1.79×10¹⁵ |
| 600 | 10¹⁸ | −0.331 | +671 | +696 | +684 | +695 | +672 | 5.95×10¹⁵ |
| 600 | 3×10¹⁸ | −0.274 | +579 | +602 | +590 | +600 | +579 | 1.78×10¹⁶ |
| 600 | 10¹⁹ | −0.212 | +476 | +498 | +487 | +497 | +475 | 5.93×10¹⁶ |
| 600 | 3×10¹⁹ | −0.154 | +381 | +403 | +392 | +402 | +381 | 1.77×10¹⁷ |
| 600 | 10²⁰ | −0.090 | +279 | +299 | +290 | +298 | +278 | 5.77×10¹⁷ |
| 600 | 3×10²⁰ | −0.027 | +187 | +204 | +200 | +203 | +187 | 1.63×10¹⁸ |
| 600 | 10²¹ | +0.057 | +98 | +95 | +116 | +95 | +94 | 4.37×10¹⁸ |
| 900 | 10¹⁷ | −0.646 | −723 | −371 | −589 | −527 | −700 | 8.16×10¹⁵ |
| 900 | 3×10¹⁷ | −0.611 | −742 | −106 | −540 | −346 | −706 | 6.20×10¹⁵ |
| 900 | 10¹⁸ | −0.536 | −656 | +453 | −111 | +271 | −524 | 6.14×10¹⁵ |
| 900 | 3×10¹⁸ | −0.454 | −78 | +587 | +467 | +553 | +129 | 1.34×10¹⁶ |
| 900 | 10¹⁹ | −0.360 | +420 | +517 | +552 | +514 | +451 | 4.26×10¹⁶ |
| 900 | 3×10¹⁹ | −0.275 | +421 | +425 | +477 | +425 | +411 | 1.27×10¹⁷ |
| 900 | 10²⁰ | −0.179 | +330 | +321 | +378 | +321 | +314 | 4.14×10¹⁷ |
| 900 | 3×10²⁰ | −0.088 | +240 | +225 | +291 | +225 | +221 | 1.18×10¹⁸ |
| 900 | 10²¹ | +0.026 | +149 | +115 | +216 | +116 | +119 | 3.25×10¹⁸ |

With four different tenths of the k-points left out of the fit, the mean S at 300 K and 10¹⁹ holes per cm³ is +441.3, +441.3, +441.3 and +441.3.

With electrons, BoltzTraP2's sums give the following, with S in μV/K:

| T (K) | Net doping per cm³ | Fermi level into the band (eV) | S xx | S yy | S zz | Mean S | Mean S in the second model | σ/τ (S/(m s)) |
| --- | --- | --- | --- | --- | --- | --- | --- | --- |
| 300 | 10¹⁷ | −0.134 | −670 | −669 | −589 | −669 | −628 | 4.90×10¹⁵ |
| 300 | 3×10¹⁷ | −0.106 | −576 | −575 | −494 | −575 | −534 | 1.47×10¹⁶ |
| 300 | 10¹⁸ | −0.074 | −472 | −471 | −391 | −471 | −431 | 4.90×10¹⁶ |
| 300 | 3×10¹⁸ | −0.045 | −378 | −377 | −297 | −377 | −339 | 1.47×10¹⁷ |
| 300 | 10¹⁹ | −0.011 | −276 | −275 | −195 | −275 | −244 | 4.88×10¹⁷ |
| 300 | 3×10¹⁹ | +0.026 | −185 | −184 | −107 | −184 | −166 | 1.45×10¹⁸ |
| 300 | 10²⁰ | +0.089 | −92 | −91 | −27 | −92 | −87 | 4.74×10¹⁸ |
| 300 | 3×10²⁰ | +0.225 | −35 | −34 | −4 | −34 | −31 | 1.34×10¹⁹ |
| 600 | 10¹⁷ | −0.322 | −737 | −735 | −655 | −736 | −720 | 4.75×10¹⁵ |
| 600 | 3×10¹⁷ | −0.265 | −643 | −641 | −561 | −642 | −625 | 1.42×10¹⁶ |
| 600 | 10¹⁸ | −0.202 | −539 | −538 | −457 | −538 | −522 | 4.74×10¹⁶ |
| 600 | 3×10¹⁸ | −0.145 | −444 | −443 | −363 | −443 | −427 | 1.42×10¹⁷ |
| 600 | 10¹⁹ | −0.080 | −341 | −339 | −260 | −340 | −325 | 4.73×10¹⁷ |
| 600 | 3×10¹⁹ | −0.016 | −247 | −246 | −167 | −246 | −234 | 1.41×10¹⁸ |
| 600 | 10²⁰ | +0.074 | −147 | −145 | −71 | −146 | −138 | 4.63×10¹⁸ |
| 600 | 3×10²⁰ | +0.223 | −67 | −66 | −14 | −67 | −61 | 1.32×10¹⁹ |
| 900 | 10¹⁷ | −0.452 | −689 | −535 | −588 | −609 | −672 | 1.23×10¹⁶ |
| 900 | 3×10¹⁷ | −0.417 | −653 | −586 | −564 | −619 | −639 | 1.88×10¹⁶ |
| 900 | 10¹⁸ | −0.343 | −572 | −560 | −491 | −566 | −559 | 4.80×10¹⁶ |
| 900 | 3×10¹⁸ | −0.259 | −480 | −478 | −400 | −479 | −468 | 1.39×10¹⁷ |
| 900 | 10¹⁹ | −0.164 | −377 | −375 | −297 | −376 | −365 | 4.60×10¹⁷ |
| 900 | 3×10¹⁹ | −0.072 | −283 | −281 | −204 | −282 | −272 | 1.38×10¹⁸ |
| 900 | 10²⁰ | +0.048 | −181 | −179 | −104 | −180 | −171 | 4.52×10¹⁸ |
| 900 | 3×10²⁰ | +0.216 | −94 | −93 | −31 | −94 | −85 | 1.30×10¹⁹ |

With four different tenths of the k-points left out of the fit, the mean S at 300 K and 10¹⁹ electrons per cm³ is −274.8, −274.9, −274.8 and −274.9.

### Limits

The error bar on a Seebeck coefficient from the bands alone is its largest change when a tenth of the k-points is left out of the fit. That covers the sampling alone, and not the functional or the model. Along [0 0 1] the electrons' mass is over 3, so their motion that way would be by hopping, and band transport's values along it aren't to be believed. U − J is 1.7 eV on Mn d, as fixed by matching HSE06's moment in this compound. The moments were started opposed, as in the lowest of the calculated orders that fit this cell, and the cell ended with 0.0 μB. That state is kept at every temperature. Any open shell's filling is the one in which the run settled, and wasn't compared with others. No power factor is given. Moments that heat has disordered would scatter the carriers and change their bands, which this calculation leaves out. The holes are so heavy that they may hop, and the Seebeck coefficient of a band then doesn't apply. The bands are taken as rigid, and as they are at 0 K. Whether the crystal can be doped so far, or survives these temperatures, isn't decided here.
